# Simulated properties of TiXeO3, polymorph S15

The nominal charges in TiXeO3 are Ti +4, Xe +2 and O -2. A structure search gave the polymorphs and their orderings their names. “The learned potential” is the interatomic potential of that search. Our DFT code, like VASP, is a plane-wave DFT code. r²SCAN+EpsX is a hybrid whose share of exact exchange is set by the crystal's calculated ε∞. These logs supplement a report on the compound, whose other calculations supply the inputs that aren't derived here.

S15, an ordered state, as relaxed in r²SCAN+rVV10 with no U, in fractional coordinates:
P1; a 7.418, b 8.965, c 21.386, α 98.3, β 92.4, γ 90.0
Ti 0.854 0.116 0.451
Ti 0.117 0.985 0.555
Ti 0.854 0.449 0.451
Ti 0.117 0.319 0.555
Ti 0.855 0.783 0.451
Ti 0.117 0.652 0.555
Ti 0.355 0.116 0.451
Ti 0.617 0.986 0.555
Ti 0.354 0.449 0.451
Ti 0.617 0.319 0.555
Ti 0.354 0.783 0.451
Ti 0.617 0.652 0.555
Xe 0.577 0.502 0.262
Xe 0.385 0.548 0.746
Xe 0.733 0.687 0.103
Xe 0.891 0.302 0.744
Xe 0.588 0.017 0.266
Xe 0.394 0.047 0.739
Xe 0.087 0.754 0.265
Xe 0.740 0.599 0.907
Xe 0.241 0.964 0.102
Xe 0.884 0.792 0.743
Xe 0.078 0.267 0.259
Xe 0.247 0.877 0.905
O 0.483 0.214 0.002
O 0.123 0.169 0.604
O 0.608 0.126 0.479
O 0.863 0.976 0.527
O 0.737 0.027 0.897
O 0.849 0.933 0.402
O 0.706 0.238 0.126
O 0.120 0.502 0.604
O 0.608 0.460 0.479
O 0.863 0.309 0.527
O 0.493 0.350 0.004
O 0.847 0.266 0.402
O 0.717 0.153 0.884
O 0.123 0.836 0.604
O 0.608 0.792 0.479
O 0.864 0.643 0.527
O 0.761 0.115 0.104
O 0.850 0.599 0.402
O 0.932 0.327 0.011
O 0.622 0.169 0.604
O 0.108 0.126 0.479
O 0.363 0.976 0.527
O 0.268 0.315 0.878
O 0.349 0.933 0.402
O 0.238 0.541 0.108
O 0.625 0.502 0.604
O 0.108 0.459 0.479
O 0.364 0.309 0.527
O 0.040 0.229 0.994
O 0.350 0.266 0.402
O 0.211 0.437 0.900
O 0.622 0.836 0.604
O 0.108 0.793 0.480
O 0.363 0.642 0.527
O 0.246 0.412 0.118
O 0.347 0.599 0.402
Ti has 6 O at 1.81–2.20 Å; O–O contacts of 1.21 Å; Ti–Ti contacts of 2.99 Å.
By those neighbours, the Ti polyhedra share corners and edges with one another and form sheets; no two Xe share an anion. All the bonds between cations and anions together form isolated groups and sheets.

A calculation below may use another cell or other axes, or relax the structure again.

## Magnetism of TiXeO3, polymorph S15

These runs are our DFT code's, and start from VASP's structure. Unless another functional is named they are based on r²SCAN, with a Hubbard U where the polymorph has one.

These runs look for the magnetic ground state. They fix a Hubbard U, try several fillings of the open shells, and go on to compare spin orders where there are any to compare.

Starting structure, polymorph S15, as r²SCAN+rVV10 relaxed it
atoms  volume (Å³ an atom)
60     23.434

The state that goes on, after relaxation of the cell and atoms in r²SCAN+D4, polymorph S15
state    atoms  volume (Å³ an atom)  space group  E (eV)         gap (eV)  moments (μB)
start 1  60     24.227               P1           -115514.22871  2.259     O |m| 0.00 to 0.57

The primitive cell to which the supercells and wavevectors below refer, and its spins, polymorph S15
a =   7.4263   0.0019  -0.0545  (Å; length 7.426)
b =  -0.0019   8.9845   0.0105  (Å; length 8.985)
c =  -1.0381  -3.0742  21.7901  (Å; length 22.030)
element  fractional position   moment (μB)
O        0.4913 0.2046 0.0014  +0.57
O        0.7525 0.0178 0.8969  +0.57
O        0.6891 0.2349 0.1291  +0.57
O        0.9280 0.3006 0.0177  +0.57
O        0.2856 0.3058 0.8760  +0.57
O        0.2236 0.5280 0.1078  +0.57

Collinear spin orders in r²SCAN, polymorph S15, with each oxygen molecule as one spin at its centre: the lowest 14 of 24, each against parallel spins in its own supercell (rows of the matrix on the primitive cell)
supercell    spins         above parallel (meV a primitive cell)  gap (eV)
100/010/001  uuuuud        0.925                                  2.27
101/010/002  uduudududdud  1.594                                  2.28
101/011/002  uduudududdud  1.596                                  2.28
101/010/002  uduuuddudddu  2.258                                  2.30
100/010/001  uuuudu        2.454                                  2.27
101/010/002  uuuuuudddddd  2.536                                  2.29
100/010/001  uuduuu        3.223                                  2.27
101/010/002  udduuuduuddd  3.641                                  2.30
101/010/002  uuuuuddddddu  4.332                                  2.29
100/010/001  uddduu        4.352                                  2.30
100/010/001  uuudud        4.751                                  2.27
101/011/002  udududdududu  4.784                                  2.30
100/010/001  ududdu        5.231                                  2.27
101/010/002  uudududdudud  5.324                                  2.30

The order that is called the lowest from here on, polymorph S15
uuuuuu in 100/010/001

Orders of polymorph S15 that are left out of that ranking and of the fit
supercell    spins         above parallel (meV a primitive cell)  why
100/011/002  uduudududdud  -1008.823                              The parallel start in this cell ended well above those in other cells.
100/011/002  ududuuuuuudd  -255.012                               The parallel start in this cell ended well above those in other cells.
100/011/002  uuduuddduddu  -498.568                               The parallel start in this cell ended well above those in other cells.
100/011/002  uuudddddduuu  -1002.221                              The parallel start in this cell ended well above those in other cells.
100/011/002  udududdududd  -253.069                               The parallel start in this cell ended well above those in other cells.
100/011/002  udduddduuuuu  -1003.253                              The parallel start in this cell ended well above those in other cells.
100/011/002  udduudduuddu  -264.832                               The parallel start in this cell ended well above those in other cells.
100/011/002  uuddddduuudu  -1002.751                              The parallel start in this cell ended well above those in other cells.

Our DFT code, HSE06, polymorph S15, the lowest order, run in supercell 100/010/001
Crystal: 60 atoms, lattice volume = 1453.606 Å³
Magnetization: 12.0000 μB (234.0000 up, 222.0000 down)
Absolute magnetization: 12.4210 μB (∫|ρ↑−ρ↓|, with the PAW one-centre terms)
E sigma→0 (E₀):  -115269.173470 eV

Our DFT code, HSE06, polymorph S15, a rival (uuuuud in 100/010/001), run in supercell 100/010/001
Crystal: 60 atoms, lattice volume = 1453.606 Å³
Magnetization: 8.0000 μB (232.0000 up, 224.0000 down)
Absolute magnetization: 12.4173 μB (∫|ρ↑−ρ↓|, with the PAW one-centre terms)
E sigma→0 (E₀):  -115269.172838 eV

That rival above the lowest order, polymorph S15. It is the closest among the orders that fit one supercell with the lowest, kept their moments before the hybrid and differ from it in the fitted pairs' alignments. The hybrid's difference is rounded to a hundredth of a meV
functional  meV a primitive cell
r²SCAN      0.925
HSE06       0.630

Classical Monte Carlo on the fitted couplings, without anisotropy, polymorph S15. Those that aren't determined keep the damped fit's own values. The order parameter m is the root of the spins' share in their strongest wavevector, and the other columns are the largest cell's. χ is from the net moment's mean square with nothing subtracted, so in a cell with a net moment it grows with the cell
T (K)  m, 432 spins  m, 1536 spins  m, 2880 spins  C (k_B a spin)  χ (μB/T a spin)  net moment / saturation  wavevector
0.259  0.629         0.561          0.618          1.11            3.54             0.030                    0 0.5 0.25
0.343  0.666         0.732          0.552          1.01            2.39             0.029                    0 0.5 0.25
0.456  0.711         0.582          0.480          0.99            3.14             0.038                    0 0.5 0.25
0.605  0.538         0.523          0.422          1.00            4                0.050                    0 0.5 0.25
0.803  0.476         0.374          0.407          1.19            2.61             0.047                    0 0.5 0.25
1.06   0.450         0.332          0.278          0.98            2.66             0.054                    0 0.4 0
1.41   0.419         0.276          0.217          0.96            3.77             0.071                    0 0.5 0.25
1.88   0.354         0.228          0.172          0.96            2.05             0.062                    0 0.4 0

Peaks in that Monte Carlo, polymorph S15
spins  peak of m's variance (K)  maximum of smoothed C (K)  its height (k_B a spin)
432    0.67                      0.605                      1.09
1536   0.65                      0.525                      1.12
2880   0.81                      0.748                      1.12
peak of m's variance for 8 sets of couplings drawn from the fit's errors, each cooled through half as many temperatures, 432 spins (K): 0.92, 2.23, 0.4, 0.33, 0.49, 0.47, 0.41, 0.5
their standard deviation (K): 0.64
m at the lowest temperature (0.259 K), from the smallest cell to the largest: 0.629, 0.561, 0.618
the largest cell's strongest wavevector at the 17 temperatures below the peak: 0 0.5 0.25 at 14; 0 0.5 0 at 3
its highest m there: 0.693, too low to establish an order with one wavevector

The lowest order after its own relaxation in r²SCAN+D4, polymorph S15
state         atoms  volume (Å³ an atom)  space group  E (eV)         gap (eV)  moments (μB)
lowest order  60     24.227               P1           -115514.22871  2.258     O |m| 0.00 to 0.57



Our DFT code, the lowest of the runs with spin–orbit coupling, polymorph S15. Fully relativistic potentials give this energy a zero of its own
Magnetization: |M| = 7.9986 μB,  M = (+6.7979, -0.0008, -4.2152) μB
E sigma→0 (E₀):  -115512.005825 eV

Our DFT code, high-frequency dielectric tensor by linear response in HSE06, polymorph S15, and the hybrid's share of exact exchange
  2.670   -0.016   -0.012
 -0.016    3.189    0.007
 -0.012    0.007    2.141
3 / trace = 3 / 8.000 = 0.375
Our DFT code warned that the k-mesh looks too coarse for this response.

On the structure relaxed in r2SCAN+EpsX+D4, polymorph S15 (60 atoms, P1, 23.749 Å³ an atom). The gaps are between the points of a coarse k-mesh, and so are upper limits
method and order                E (eV)         gap (eV)  net moment (μB)  moments (μB)
r2SCAN+EpsX+D4, lowest order    -115475.325    5.86      4.0              O |m| 0.00 to 0.57
r2SCAN+EpsX+D4, parallel spins  -115475.32391  5.859     8.0              O |m| 0.00 to 0.57
HSE06+D4, lowest order          -115277.25359  3.697     4.0              O |m| 0.00 to 0.55
runs in which some moments turned over or changed size, to under a third, and which so ended in another state than they started in: that relaxation; the first row; the second row
runs in which an O₂ molecule lost its spin, a fault of convergence that leaves the energy too high and can make the gap far too small: that relaxation; the first row; the second row

The lowest order's own cell after that relaxation, and its moments over 0.3 μB, polymorph S15. Some moments turned over or were lost in that relaxation, so this is no longer the lowest order
a =   7.3704   0.0026  -0.0680  (Å; length 7.371)
b =  -0.0010   8.8954   0.0085  (Å; length 8.895)
c =  -1.0709  -3.0486  21.7412  (Å; length 21.980)
element  fractional position   moment (μB)
O        0.4887 0.2053 0.0023  +0.57
O        0.7609 0.0224 0.8967  +0.57
O        0.6815 0.2319 0.1313  +0.57
O        0.4875 0.3379 0.0034  +0.57
O        0.7143 0.1389 0.8816  +0.57
O        0.7347 0.1084 0.1165  +0.57
O        0.9243 0.2754 0.0180  -0.57
O        0.2941 0.3079 0.8737  +0.57
O        0.0510 0.2647 0.9876  -0.57
O        0.2388 0.4303 0.8895  +0.57

Our DFT code, HSE06+D4, polymorph S15: the lowest order once more, with slower mixing and whole bands filled, since none of the final hybrid runs ended in it. It is on the structure that r²SCAN+D4 relaxed, at 500 eV and on a 2×2×1 k-mesh
Crystal: 60 atoms, lattice volume = 1453.605 Å³
Magnetization: 12.0000 μB (234.0000 up, 222.0000 down)
Absolute magnetization: 12.4210 μB (∫|ρ↑−ρ↓|, with the PAW one-centre terms)
E sigma→0 (E₀):  -115277.216229 eV
gap on that mesh (eV): 3.749
element  moment in r²SCAN (μB)  in HSE06 (μB)
O        +0.57                  +0.57
O        +0.57                  +0.57
O        +0.57                  +0.57
O        +0.57                  +0.57
O        +0.57                  +0.57
O        +0.57                  +0.57
O        +0.57                  +0.57
O        +0.57                  +0.57
O        +0.57                  +0.57
O        +0.57                  +0.57
O        +0.57                  +0.57
O        +0.57                  +0.57

### Limits

An order is the lowest only among the collinear ones that were tried, and on the one state of the open shells that they started from. Any temperature is for classical spins with fitted couplings. For an open f shell that isn't half filled, those leave out the shell's large anisotropy, and the temperature is no prediction.

## Charges and bonding of TiXeO3 in polymorph S15

It is one ordered structure, in space group P1.

Bader's analysis divides space at the surfaces across which the electron density has no gradient, so that each nucleus has a basin. The basins were found in the density of all electrons, rebuilt from the projector-augmented waves, with the weights of Yu and Trinkle in critic2. The smooth valence density was then added up in them, since a grid can't resolve the cusps at the nuclei.

The cell has 60 atoms, and these vectors in Å, which fix the axes x, y and z and all fractional coordinates: a₁ = (7.4184, 0.0004, 0.0005); a₂ = (-0.0037, 8.9649, -0.0005); a₃ = (-0.8799, -3.0932, 21.1425). The density is that of r²SCAN+rVV10 in VASP at 600 eV, on a 3×2×1 mesh of k-points, and is tabulated on a grid of 108×144×320 points. No Hubbard U is added. The spins are in the lowest collinear order that was found for a cell of 60 atoms, with all parallel.

```
       N       E                     dE             d eps       ncg     rms          rms(c)
DAV:   1     0.891196954111E+04    0.89120E+04   -0.20688E+05  5040   0.170E+03
DAV:   2     0.143922719038E+04   -0.74727E+04   -0.70482E+04  7864   0.984E+02
DAV:   3    -0.702915004377E+03   -0.21421E+04   -0.20526E+04  9064   0.622E+02
DAV:   4    -0.103587327758E+04   -0.33296E+03   -0.32150E+03  9016   0.238E+02
DAV:   5    -0.107684900944E+04   -0.40976E+02   -0.39979E+02  8928   0.889E+01
DAV:   6    -0.108370828382E+04   -0.68593E+01   -0.66812E+01  8848   0.276E+01    0.612E+01
DAV:   7    -0.813001749460E+03    0.27071E+03   -0.94481E+01  8192   0.582E+01    0.374E+01
DAV:   8    -0.799073655592E+03    0.13928E+02   -0.38727E+02  8696   0.785E+01    0.424E+01
DAV:   9    -0.787913254596E+03    0.11160E+02   -0.11049E+02  8328   0.825E+01    0.134E+01
DAV:  10    -0.793781084260E+03   -0.58678E+01   -0.40582E+01  8568   0.247E+01    0.179E+01
DAV:  11    -0.786616929741E+03    0.71642E+01   -0.13890E+01  8520   0.224E+01    0.566E+00
DAV:  12    -0.786438137153E+03    0.17879E+00   -0.45042E+00  8888   0.950E+00    0.185E+00
DAV:  13    -0.786544847164E+03   -0.10671E+00   -0.77531E-01  8776   0.331E+00    0.162E+00
DAV:  14    -0.786529376854E+03    0.15470E-01   -0.80393E-02  8728   0.173E+00    0.973E-01
DAV:  15    -0.786517678502E+03    0.11698E-01   -0.52214E-02  8496   0.109E+00    0.430E-01
DAV:  16    -0.786521466557E+03   -0.37881E-02   -0.23536E-02  8792   0.785E-01    0.674E-01
DAV:  17    -0.786511834139E+03    0.96324E-02   -0.13610E-02  8976   0.806E-01    0.180E-01
DAV:  18    -0.786509650196E+03    0.21839E-02   -0.55647E-03  8536   0.298E-01    0.111E-01
DAV:  19    -0.786509549823E+03    0.10037E-03   -0.39206E-03  8632   0.281E-01    0.174E-01
DAV:  20    -0.786508999572E+03    0.55025E-03   -0.94763E-04  7808   0.175E-01    0.122E-01
DAV:  21    -0.786508603006E+03    0.39657E-03   -0.11222E-03  7664   0.143E-01    0.349E-02
DAV:  22    -0.786508581137E+03    0.21869E-04   -0.29494E-04  6552   0.750E-02    0.193E-02
DAV:  23    -0.786508543192E+03    0.37946E-04   -0.53505E-05  4584   0.461E-02    0.163E-02
DAV:  24    -0.786508519225E+03    0.23967E-04   -0.98650E-05  5272   0.468E-02    0.229E-02
DAV:  25    -0.786508497661E+03    0.21564E-04   -0.17921E-05  3776   0.450E-02    0.147E-02
DAV:  26    -0.786508476463E+03    0.21198E-04   -0.33792E-05  4024   0.304E-02    0.919E-03
DAV:  27    -0.786508471860E+03    0.46035E-05   -0.55028E-05  4184   0.366E-02
   1 F= -.78650847E+03 E0= -.78650847E+03  d E =-.223474E-35  mag=    12.0003
```

This is critic2's table, with the atoms in order of atomic number. Volumes are in bohr³, each of 0.14818 Å³. The last column has the valence electrons in each basin, and the columns cp, ncp and mult, which label the sites, aren't used. Nor are Pop and Lap, the sums of the whole density and its Laplacian, which the cusps spoil.

```
* Integrated atomic properties
# Integrable properties 1 to 4
# Id   cp   ncp   Name  Z   mult     Volume            Pop             Lap          electrons
  1    1    1      O    8   --   1.24127849E+02  8.01466616E+00 -2.68946622E-03  6.00676896E+00
  2    2    2      O    8   --   1.23432005E+02  9.02463538E+00  7.38362230E-02  7.04340031E+00
  3    3    3      O    8   --   8.03568500E+01  9.22191998E+00 -7.23787705E-02  7.25712325E+00
  4    4    4      O    8   --   8.16923820E+01  9.21698961E+00  1.33071995E-01  7.25751626E+00
  5    5    5      O    8   --   1.47280507E+02  8.00155708E+00  3.19133815E-01  6.00927691E+00
  6    6    6      O    8   --   1.23461223E+02  9.02031053E+00  1.84470862E-01  7.04361676E+00
  7    7    7      O    8   --   1.32443894E+02  8.00248443E+00  4.27705706E+00  6.01139425E+00
  8    8    8      O    8   --   1.23364751E+02  9.06681976E+00  1.80350596E-01  7.04284186E+00
  9    9    9      O    8   --   8.09940565E+01  9.22181530E+00 -6.76700894E-02  7.25757491E+00
  10   10   10     O    8   --   8.06212181E+01  9.21714362E+00  1.15223821E-01  7.25695645E+00
  11   11   11     O    8   --   1.25200056E+02  8.01638174E+00  1.96973495E-02  6.00705416E+00
  12   12   12     O    8   --   1.23080534E+02  8.99779391E+00  7.24761576E-02  7.04284127E+00
  13   13   13     O    8   --   1.33877128E+02  8.00536360E+00  2.36168883E-01  6.01167409E+00
  14   14   14     O    8   --   1.23724245E+02  9.02197441E+00  1.29281603E-01  7.04278284E+00
  15   15   15     O    8   --   8.16437996E+01  9.22718274E+00  1.38883465E-01  7.25769188E+00
  16   16   16     O    8   --   8.05284284E+01  9.21497517E+00 -5.48933745E-02  7.25698518E+00
  17   17   17     O    8   --   1.44816668E+02  7.97728010E+00 -3.37434121E+00  6.00984672E+00
  18   18   18     O    8   --   1.23196966E+02  9.03254813E+00 -1.59397305E-03  7.04261647E+00
  19   19   19     O    8   --   1.29096450E+02  7.98139474E+00  7.03201338E-04  6.00704674E+00
  20   20   20     O    8   --   1.23134038E+02  9.04624976E+00  1.38744601E-01  7.04292806E+00
  21   21   21     O    8   --   8.16421941E+01  9.22541547E+00  5.47227222E-02  7.25753494E+00
  22   22   22     O    8   --   8.02248823E+01  9.21548293E+00  5.97666208E-02  7.25712096E+00
  23   23   23     O    8   --   1.33659026E+02  8.04635003E+00  2.78857780E-01  6.01092862E+00
  24   24   24     O    8   --   1.23532061E+02  9.01226892E+00  1.72037953E-01  7.04278266E+00
  25   25   25     O    8   --   1.47472032E+02  7.98633812E+00 -2.34842307E-01  6.01014432E+00
  26   26   26     O    8   --   1.23956889E+02  9.00391165E+00  1.39454631E-01  7.04288858E+00
  27   27   27     O    8   --   8.09669677E+01  9.22305339E+00  7.90788127E-03  7.25713188E+00
  28   28   28     O    8   --   8.14198431E+01  9.21712555E+00  6.45864275E-02  7.25782890E+00
  29   29   29     O    8   --   1.29465866E+02  8.04813307E+00 -3.28210050E-02  6.00677922E+00
  30   30   30     O    8   --   1.23951824E+02  9.02777207E+00  1.42502438E-01  7.04295644E+00
  31   31   31     O    8   --   1.43890745E+02  8.08637230E+00  1.79873593E-01  6.00978803E+00
  32   32   32     O    8   --   1.22423874E+02  9.05837069E+00  1.16266428E-01  7.04354268E+00
  33   33   33     O    8   --   8.02965628E+01  9.21920117E+00  1.43815527E-01  7.25697861E+00
  34   34   34     O    8   --   8.14946159E+01  9.21915519E+00 -4.30657975E-02  7.25773088E+00
  35   35   35     O    8   --   1.33041091E+02  7.98594971E+00  1.78544501E-01  6.01136561E+00
  36   36   36     O    8   --   1.22260835E+02  9.00295417E+00  1.78488305E-01  7.04318559E+00
  37   37   37     Ti   22  --   4.98529264E+01  1.93119731E+01 -2.50254302E-01  9.70726073E+00
  38   38   38     Ti   22  --   4.98600430E+01  1.92599081E+01 -1.89147154E-01  9.70740962E+00
  39   39   39     Ti   22  --   4.99087756E+01  1.92873730E+01 -3.00282005E-01  9.70782648E+00
  40   40   40     Ti   22  --   4.98798503E+01  1.91450754E+01 -1.27981916E-01  9.70732980E+00
  41   41   41     Ti   22  --   4.98834087E+01  1.91299848E+01 -1.32845019E-01  9.70735622E+00
  42   42   42     Ti   22  --   4.99220955E+01  1.92162586E+01 -2.18930259E-01  9.70779826E+00
  43   43   43     Ti   22  --   4.99216140E+01  1.92240787E+01 -1.51226895E-01  9.70779556E+00
  44   44   44     Ti   22  --   4.98678525E+01  1.91597753E+01 -1.71250172E-01  9.70745566E+00
  45   45   45     Ti   22  --   4.98580675E+01  1.92146638E+01 -1.37951046E-01  9.70727525E+00
  46   46   46     Ti   22  --   4.99163845E+01  1.92983999E+01 -1.90772260E-01  9.70791532E+00
  47   47   47     Ti   22  --   4.98560234E+01  1.92593283E+01 -2.16841812E-01  9.70770998E+00
  48   48   48     Ti   22  --   4.98567902E+01  1.92236963E+01 -7.22876432E-02  9.70732805E+00
  49   49   49     Xe   54  --   3.82932160E+02  5.23467399E+01  1.04049092E+00  7.98061847E+00
  50   50   50     Xe   54  --   3.85128872E+02  5.19731017E+01 -4.80455255E-01  7.98516479E+00
  51   51   51     Xe   54  --   4.33944376E+02  7.90644109E+01  4.79923577E-01  7.98368278E+00
  52   52   52     Xe   54  --   3.90522102E+02  5.22312644E+01 -6.63957599E-01  7.98128104E+00
  53   53   53     Xe   54  --   3.84290768E+02  5.18762259E+01 -4.43277294E-01  7.98411561E+00
  54   54   54     Xe   54  --   3.81693155E+02  5.15137266E+01  4.39715900E-01  7.97956343E+00
  55   55   55     Xe   54  --   3.86021159E+02  5.21649250E+01  7.53293092E-02  7.98410687E+00
  56   56   56     Xe   54  --   4.28330890E+02  5.26286832E+01 -2.19311099E+00  7.98219415E+00
  57   57   57     Xe   54  --   4.28903569E+02  5.24573878E+01 -2.47107454E-01  7.98230583E+00
  58   58   58     Xe   54  --   3.86776817E+02  5.21156456E+01  7.10449135E-01  7.98488108E+00
  59   59   59     Xe   54  --   3.89789486E+02  5.21006904E+01  3.43944182E-02  7.98162568E+00
  60   60   60     Xe   54  --   4.35912155E+02  5.18439619E+01 -4.44252636E-01  7.98337361E+00
------------------------------------------------------------------------------------------------
  Sum                            9.48860170E+03  1.19815462E+03  1.07538423E-11  4.56000000E+02
```

critic2 took 21.1 s, reading the grids included, with 16 threads (AMD EPYC).

The basins hold 456.000 of the cell's 456 valence electrons, and fill 1406.07 of its 1406.07 Å³. An atom's charge is the valence count that the calculation gives it, less the electrons N in its basin. Its radius is that of a sphere of the basin's volume.

The moments are sums of VASP's spin density in soft-edged spheres round the atoms, as large as can be without overlapping (radii O 0.55 Å). They miss the spin between the spheres, so they can lie below VASP's projected moments.

| Site | Atoms | Fractional position | Valence | N | Charge (e) | Volume (Å³) | Radius (Å) | Moment in a sphere (μB) |
| --- | --- | --- | --- | --- | --- | --- | --- | --- |
| Ti1 | 1 | 0.854 0.116 0.451 | 12 | 9.707 | +2.293 | 7.39 | 1.21 | 0.00 |
| Ti2 | 1 | 0.117 0.986 0.555 | 12 | 9.707 | +2.293 | 7.39 | 1.21 | 0.00 |
| Ti3 | 1 | 0.854 0.449 0.451 | 12 | 9.708 | +2.292 | 7.40 | 1.21 | 0.00 |
| Ti4 | 1 | 0.117 0.319 0.555 | 12 | 9.707 | +2.293 | 7.39 | 1.21 | 0.00 |
| Ti5 | 1 | 0.855 0.783 0.451 | 12 | 9.707 | +2.293 | 7.39 | 1.21 | 0.00 |
| Ti6 | 1 | 0.117 0.652 0.555 | 12 | 9.708 | +2.292 | 7.40 | 1.21 | 0.00 |
| Ti7 | 1 | 0.355 0.116 0.451 | 12 | 9.708 | +2.292 | 7.40 | 1.21 | 0.00 |
| Ti8 | 1 | 0.617 0.986 0.555 | 12 | 9.707 | +2.293 | 7.39 | 1.21 | 0.00 |
| Ti9 | 1 | 0.354 0.449 0.451 | 12 | 9.707 | +2.293 | 7.39 | 1.21 | 0.00 |
| Ti10 | 1 | 0.617 0.319 0.555 | 12 | 9.708 | +2.292 | 7.40 | 1.21 | 0.00 |
| Ti11 | 1 | 0.354 0.783 0.451 | 12 | 9.708 | +2.292 | 7.39 | 1.21 | 0.00 |
| Ti12 | 1 | 0.617 0.652 0.555 | 12 | 9.707 | +2.293 | 7.39 | 1.21 | 0.00 |
| Xe1 | 1 | 0.577 0.502 0.262 | 8 | 7.981 | +0.019 | 56.74 | 2.38 | 0.00 |
| Xe2 | 1 | 0.385 0.548 0.746 | 8 | 7.985 | +0.015 | 57.07 | 2.39 | 0.00 |
| Xe3 | 1 | 0.733 0.687 0.103 | 8 | 7.984 | +0.016 | 64.30 | 2.49 | 0.00 |
| Xe4 | 1 | 0.891 0.302 0.744 | 8 | 7.981 | +0.019 | 57.87 | 2.40 | 0.00 |
| Xe5 | 1 | 0.588 0.017 0.266 | 8 | 7.984 | +0.016 | 56.95 | 2.39 | 0.00 |
| Xe6 | 1 | 0.394 0.046 0.739 | 8 | 7.980 | +0.020 | 56.56 | 2.38 | 0.00 |
| Xe7 | 1 | 0.087 0.754 0.265 | 8 | 7.984 | +0.016 | 57.20 | 2.39 | 0.00 |
| Xe8 | 1 | 0.740 0.599 0.907 | 8 | 7.982 | +0.018 | 63.47 | 2.47 | 0.00 |
| Xe9 | 1 | 0.241 0.964 0.102 | 8 | 7.982 | +0.018 | 63.56 | 2.48 | 0.00 |
| Xe10 | 1 | 0.884 0.792 0.743 | 8 | 7.985 | +0.015 | 57.31 | 2.39 | 0.00 |
| Xe11 | 1 | 0.078 0.267 0.259 | 8 | 7.982 | +0.018 | 57.76 | 2.40 | 0.00 |
| Xe12 | 1 | 0.247 0.877 0.905 | 8 | 7.983 | +0.017 | 64.60 | 2.49 | 0.00 |
| O1 | 1 | 0.483 0.214 0.002 | 6 | 6.007 | -0.007 | 18.39 | 1.64 | +0.58 |
| O2 | 1 | 0.123 0.169 0.604 | 6 | 7.043 | -1.043 | 18.29 | 1.63 | 0.00 |
| O3 | 1 | 0.608 0.126 0.479 | 6 | 7.257 | -1.257 | 11.91 | 1.42 | 0.00 |
| O4 | 1 | 0.863 0.976 0.527 | 6 | 7.258 | -1.258 | 12.11 | 1.42 | 0.00 |
| O5 | 1 | 0.737 0.027 0.897 | 6 | 6.009 | -0.009 | 21.82 | 1.73 | +0.58 |
| O6 | 1 | 0.849 0.933 0.402 | 6 | 7.044 | -1.044 | 18.30 | 1.63 | 0.00 |
| O7 | 1 | 0.706 0.238 0.126 | 6 | 6.011 | -0.011 | 19.63 | 1.67 | +0.58 |
| O8 | 1 | 0.120 0.502 0.604 | 6 | 7.043 | -1.043 | 18.28 | 1.63 | 0.00 |
| O9 | 1 | 0.608 0.460 0.479 | 6 | 7.258 | -1.258 | 12.00 | 1.42 | 0.00 |
| O10 | 1 | 0.863 0.309 0.527 | 6 | 7.257 | -1.257 | 11.95 | 1.42 | 0.00 |
| O11 | 1 | 0.493 0.350 0.004 | 6 | 6.007 | -0.007 | 18.55 | 1.64 | +0.58 |
| O12 | 1 | 0.847 0.266 0.402 | 6 | 7.043 | -1.043 | 18.24 | 1.63 | 0.00 |
| O13 | 1 | 0.717 0.153 0.884 | 6 | 6.012 | -0.012 | 19.84 | 1.68 | +0.58 |
| O14 | 1 | 0.123 0.836 0.604 | 6 | 7.043 | -1.043 | 18.33 | 1.64 | 0.00 |
| O15 | 1 | 0.608 0.792 0.479 | 6 | 7.258 | -1.258 | 12.10 | 1.42 | 0.00 |
| O16 | 1 | 0.864 0.643 0.527 | 6 | 7.257 | -1.257 | 11.93 | 1.42 | 0.00 |
| O17 | 1 | 0.761 0.115 0.104 | 6 | 6.010 | -0.010 | 21.46 | 1.72 | +0.58 |
| O18 | 1 | 0.850 0.599 0.402 | 6 | 7.043 | -1.043 | 18.26 | 1.63 | 0.00 |
| O19 | 1 | 0.932 0.327 0.011 | 6 | 6.007 | -0.007 | 19.13 | 1.66 | +0.58 |
| O20 | 1 | 0.622 0.169 0.604 | 6 | 7.043 | -1.043 | 18.25 | 1.63 | 0.00 |
| O21 | 1 | 0.108 0.126 0.479 | 6 | 7.258 | -1.258 | 12.10 | 1.42 | 0.00 |
| O22 | 1 | 0.363 0.976 0.527 | 6 | 7.257 | -1.257 | 11.89 | 1.42 | 0.00 |
| O23 | 1 | 0.268 0.315 0.878 | 6 | 6.011 | -0.011 | 19.81 | 1.68 | +0.58 |
| O24 | 1 | 0.349 0.933 0.402 | 6 | 7.043 | -1.043 | 18.31 | 1.63 | 0.00 |
| O25 | 1 | 0.238 0.541 0.108 | 6 | 6.010 | -0.010 | 21.85 | 1.73 | +0.58 |
| O26 | 1 | 0.625 0.502 0.604 | 6 | 7.043 | -1.043 | 18.37 | 1.64 | 0.00 |
| O27 | 1 | 0.108 0.459 0.479 | 6 | 7.257 | -1.257 | 12.00 | 1.42 | 0.00 |
| O28 | 1 | 0.364 0.309 0.527 | 6 | 7.258 | -1.258 | 12.07 | 1.42 | 0.00 |
| O29 | 1 | 0.040 0.229 0.994 | 6 | 6.007 | -0.007 | 19.18 | 1.66 | +0.58 |
| O30 | 1 | 0.350 0.266 0.402 | 6 | 7.043 | -1.043 | 18.37 | 1.64 | 0.00 |
| O31 | 1 | 0.211 0.437 0.900 | 6 | 6.010 | -0.010 | 21.32 | 1.72 | +0.58 |
| O32 | 1 | 0.622 0.836 0.604 | 6 | 7.043 | -1.043 | 18.14 | 1.63 | 0.00 |
| O33 | 1 | 0.108 0.793 0.480 | 6 | 7.257 | -1.257 | 11.90 | 1.42 | 0.00 |
| O34 | 1 | 0.363 0.642 0.527 | 6 | 7.258 | -1.258 | 12.08 | 1.42 | 0.00 |
| O35 | 1 | 0.246 0.412 0.118 | 6 | 6.011 | -0.011 | 19.71 | 1.68 | +0.58 |
| O36 | 1 | 0.347 0.599 0.402 | 6 | 7.043 | -1.043 | 18.12 | 1.63 | 0.00 |

For an error bar the charges were found again in r²SCAN with lighter settings: 500 eV, a 2×1×1 mesh, a grid of 90×108×256 points and no rVV10.

```
* Integrated atomic properties
# Integrable properties 1 to 4
# Id   cp   ncp   Name  Z   mult     Volume            Pop             Lap          electrons
  1    1    1      O    8   --   1.24304451E+02  7.92078792E+00 -5.91097617E-02  6.00781408E+00
  2    2    2      O    8   --   1.23425905E+02  8.99963508E+00 -8.98797738E-02  7.03710012E+00
  3    3    3      O    8   --   8.05012876E+01  9.19450380E+00  6.32175075E-03  7.25686713E+00
  4    4    4      O    8   --   8.19215646E+01  9.21674166E+00  2.25748731E-02  7.25741579E+00
  5    5    5      O    8   --   1.46892033E+02  7.97154441E+00 -5.98745321E-02  6.00851537E+00
  6    6    6      O    8   --   1.23484818E+02  9.01292214E+00 -3.16709944E-01  7.03772956E+00
  7    7    7      O    8   --   1.32151933E+02  7.93258758E+00 -7.50553704E-03  6.01030305E+00
  8    8    8      O    8   --   1.23253969E+02  8.99255386E+00 -1.02387179E-01  7.03643599E+00
  9    9    9      O    8   --   8.12832616E+01  9.20699019E+00  8.81256543E-02  7.25762552E+00
  10   10   10     O    8   --   8.08379709E+01  9.21259977E+00 -1.07731811E-02  7.25661188E+00
  11   11   11     O    8   --   1.25045395E+02  8.01909347E+00  1.78150107E-02  6.00755071E+00
  12   12   12     O    8   --   1.23006293E+02  9.06956187E+00 -1.37975336E-01  7.03679945E+00
  13   13   13     O    8   --   1.33650711E+02  7.90386032E+00 -1.05313177E-01  6.01229494E+00
  14   14   14     O    8   --   1.23696965E+02  9.00507016E+00 -1.15439118E-01  7.03659419E+00
  15   15   15     O    8   --   8.18654321E+01  9.18360185E+00 -6.16127447E-03  7.25740784E+00
  16   16   16     O    8   --   8.07158106E+01  9.20109586E+00 -6.64783234E-03  7.25680912E+00
  17   17   17     O    8   --   1.44277453E+02  7.90167861E+00  1.33336084E+00  6.00963019E+00
  18   18   18     O    8   --   1.23091235E+02  9.00161380E+00 -4.07648877E-02  7.03661496E+00
  19   19   19     O    8   --   1.29344108E+02  8.01075708E+00  8.13408739E-03  6.00664570E+00
  20   20   20     O    8   --   1.23099715E+02  9.00755469E+00 -2.61149714E-01  7.03665433E+00
  21   21   21     O    8   --   8.18652672E+01  9.19510004E+00  1.27527866E-01  7.25739902E+00
  22   22   22     O    8   --   8.03906745E+01  9.20683956E+00 -8.90089388E-01  7.25687484E+00
  23   23   23     O    8   --   1.33697513E+02  8.25941564E+00  4.01140950E-01  6.01014278E+00
  24   24   24     O    8   --   1.23547029E+02  9.01954185E+00 -2.60904916E-01  7.03696127E+00
  25   25   25     O    8   --   1.46583708E+02  7.89713453E+00  6.92550735E-02  6.00970557E+00
  26   26   26     O    8   --   1.23800459E+02  8.97788008E+00  7.84693276E-02  7.03640690E+00
  27   27   27     O    8   --   8.12123874E+01  9.18587820E+00  1.39484921E-01  7.25713963E+00
  28   28   28     O    8   --   8.15936734E+01  9.21035090E+00 -9.47577695E-03  7.25741319E+00
  29   29   29     O    8   --   1.29431302E+02  7.91835621E+00 -6.19713738E-03  6.00868952E+00
  30   30   30     O    8   --   1.23886819E+02  9.00340097E+00 -1.36818666E-01  7.03697544E+00
  31   31   31     O    8   --   1.43661468E+02  7.99369730E+00  1.99999993E-01  6.00943573E+00
  32   32   32     O    8   --   1.22422942E+02  9.00651998E+00  7.18558361E-02  7.03729719E+00
  33   33   33     O    8   --   8.04257153E+01  9.21289960E+00  6.85227084E-01  7.25649335E+00
  34   34   34     O    8   --   8.17046567E+01  9.22977993E+00  8.49506037E-02  7.25759237E+00
  35   35   35     O    8   --   1.32478989E+02  7.96171547E+00 -7.31457702E-02  6.01134830E+00
  36   36   36     O    8   --   1.22164494E+02  9.09672135E+00 -7.92572029E-02  7.03711835E+00
  37   37   37     Ti   22  --   4.96896233E+01  1.85818727E+01  3.41701387E-02  9.71289893E+00
  38   38   38     Ti   22  --   4.96968819E+01  1.85136739E+01 -8.29209485E-03  9.71316227E+00
  39   39   39     Ti   22  --   4.97378026E+01  1.86037148E+01  7.92595684E-02  9.71329053E+00
  40   40   40     Ti   22  --   4.97121997E+01  1.85086133E+01  3.58218302E-02  9.71306509E+00
  41   41   41     Ti   22  --   4.97172445E+01  1.85857294E+01  1.35204420E-02  9.71289917E+00
  42   42   42     Ti   22  --   4.97497730E+01  1.84887788E+01 -1.75722408E-01  9.71343277E+00
  43   43   43     Ti   22  --   4.97518821E+01  1.85958775E+01  7.76934676E-01  9.71339861E+00
  44   44   44     Ti   22  --   4.97001499E+01  1.85037593E+01 -7.04983897E-02  9.71319964E+00
  45   45   45     Ti   22  --   4.96855482E+01  1.85650194E+01 -2.25027037E-01  9.71279832E+00
  46   46   46     Ti   22  --   4.97497964E+01  1.84980959E+01 -7.71354970E-02  9.71360354E+00
  47   47   47     Ti   22  --   4.96923545E+01  1.85632506E+01  1.01722255E-01  9.71326300E+00
  48   48   48     Ti   22  --   4.96901732E+01  1.85230661E+01  2.67396008E-02  9.71300242E+00
  49   49   49     Xe   54  --   3.82778205E+02  6.11838654E+01  3.96846653E-01  7.98134085E+00
  50   50   50     Xe   54  --   3.84992589E+02  5.39717198E+01 -1.07214897E-01  7.98541426E+00
  51   51   51     Xe   54  --   4.33801380E+02  5.22144559E+01  1.75604771E-01  7.98491725E+00
  52   52   52     Xe   54  --   3.90275318E+02  5.05409448E+01 -6.77768451E-02  7.98171412E+00
  53   53   53     Xe   54  --   3.84235979E+02  6.27554961E+01 -1.31519868E+00  7.98450233E+00
  54   54   54     Xe   54  --   3.81424895E+02  5.30971132E+01  9.40269792E-01  7.97983793E+00
  55   55   55     Xe   54  --   3.85976844E+02  5.28176067E+01 -3.16910614E-01  7.98454976E+00
  56   56   56     Xe   54  --   4.30052099E+02  5.06816217E+01  2.33100781E-01  7.98342537E+00
  57   57   57     Xe   54  --   4.29862122E+02  5.44583904E+01  7.75250803E-01  7.98279310E+00
  58   58   58     Xe   54  --   3.86818834E+02  5.02635475E+01  2.87913073E-01  7.98543856E+00
  59   59   59     Xe   54  --   3.89696477E+02  5.29331439E+01 -5.35183891E-01  7.98220660E+00
  60   60   60     Xe   54  --   4.36677891E+02  5.06200465E+01 -1.24491566E+00  7.98502852E+00
  61    --   --    ??   --  --   1.38226245E-01  2.69539876E-04 -3.15803955E-01  2.69871546E-04
  62    --   --    ??   --  --   3.72071729E-01  9.08741821E-05  2.84243463E-02  9.13861619E-05
  63    --   --    ??   --  --   2.07929874E-01  2.52734657E-05 -4.56253748E-03  2.54495375E-05
------------------------------------------------------------------------------------------------
  Sum                            9.48860170E+03  1.18240977E+03 -1.25390930E-12  4.55999983E+02
```

critic2 took 6.5 s, reading the grids included, with 16 threads (AMD EPYC).

Then they were found with those settings in the hybrid HSE06.

```
       N       E                     dE             d eps       ncg     rms          rms(c)
DAV:   1    -0.508340073984E+03   -0.50834E+03   -0.11742E+01  3456   0.211E+01    0.718E+00
DAV:   2    -0.508222278304E+03    0.11780E+00   -0.77967E-01  4072   0.504E+00    0.558E+00
DAV:   3    -0.508134889058E+03    0.87389E-01   -0.30972E-01  4192   0.297E+00    0.427E+00
DAV:   4    -0.508130314465E+03    0.45746E-02   -0.59610E-02  3792   0.131E+00    0.323E+00
DAV:   5    -0.508116578719E+03    0.13736E-01   -0.21144E-02  3368   0.644E-01    0.237E+00
DAV:   6    -0.508112538901E+03    0.40398E-02   -0.11908E-02  2928   0.426E-01    0.175E+00
DAV:   7    -0.508111032547E+03    0.15064E-02   -0.28295E-03  1856   0.325E-01    0.130E+00
DAV:   8    -0.508110044059E+03    0.98849E-03   -0.20845E-03  1768   0.273E-01    0.972E-01
DAV:   9    -0.508109566928E+03    0.47713E-03   -0.13723E-03  1504   0.282E-01    0.723E-01
DAV:  10    -0.508109298598E+03    0.26833E-03   -0.11250E-03  1336   0.238E-01    0.536E-01
DAV:  11    -0.508109135467E+03    0.16313E-03   -0.90575E-04  1312   0.267E-01    0.397E-01
DAV:  12    -0.508109031859E+03    0.10361E-03   -0.85998E-04  1312   0.215E-01    0.292E-01
DAV:  13    -0.508108956825E+03    0.75033E-04   -0.69552E-04  1312   0.235E-01    0.214E-01
DAV:  14    -0.508108896767E+03    0.60058E-04   -0.61869E-04  1312   0.183E-01
   1 F= -.50810890E+03 E0= -.50810890E+03  d E =-.268704E-40  mag=    12.0000
```

```
* Integrated atomic properties
# Integrable properties 1 to 4
# Id   cp   ncp   Name  Z   mult     Volume            Pop             Lap          electrons
  1    1    1      O    8   --   1.24313951E+02  7.92047490E+00 -6.42166994E-02  6.00618980E+00
  2    2    2      O    8   --   1.24237302E+02  9.03716144E+00 -8.80114646E-02  7.07537833E+00
  3    3    3      O    8   --   8.06471643E+01  9.23030268E+00 -5.93329886E-02  7.29318556E+00
  4    4    4      O    8   --   8.20174330E+01  9.25246243E+00  2.89326109E-02  7.29371548E+00
  5    5    5      O    8   --   1.47471282E+02  7.97226431E+00 -6.41776747E-02  6.00800013E+00
  6    6    6      O    8   --   1.24305938E+02  9.05049021E+00 -3.27886456E-01  7.07606079E+00
  7    7    7      O    8   --   1.32525957E+02  7.93239064E+00 -3.90173314E-03  6.00911643E+00
  8    8    8      O    8   --   1.24037897E+02  9.03004598E+00 -9.83198800E-02  7.07466120E+00
  9    9    9      O    8   --   8.14049887E+01  9.24277029E+00  1.05683426E-01  7.29394800E+00
  10   10   10     O    8   --   8.09610639E+01  9.24825062E+00 -1.21465202E-02  7.29280530E+00
  11   11   11     O    8   --   1.25098994E+02  8.01888558E+00  1.10487867E-02  6.00605262E+00
  12   12   12     O    8   --   1.23799466E+02  9.10707806E+00 -1.44541454E-01  7.07509203E+00
  13   13   13     O    8   --   1.34021205E+02  7.90342445E+00 -1.11049038E-01  6.01073332E+00
  14   14   14     O    8   --   1.24514359E+02  9.04259303E+00 -1.26507071E-01  7.07486374E+00
  15   15   15     O    8   --   8.19632816E+01  9.21941283E+00  2.00551500E-02  7.29377126E+00
  16   16   16     O    8   --   8.08525193E+01  9.23681320E+00 -8.80826982E-03  7.29305922E+00
  17   17   17     O    8   --   1.44782826E+02  7.90258732E+00  1.31330227E+00  6.00939883E+00
  18   18   18     O    8   --   1.23885684E+02  9.03915157E+00 -3.88697204E-02  7.07489675E+00
  19   19   19     O    8   --   1.29427944E+02  8.01067429E+00  8.94921231E-03  6.00521747E+00
  20   20   20     O    8   --   1.23910386E+02  9.04505156E+00 -2.60101965E-01  7.07491760E+00
  21   21   21     O    8   --   8.19621019E+01  9.23091407E+00  1.16737224E-01  7.29376105E+00
  22   22   22     O    8   --   8.05337364E+01  9.24252188E+00 -8.83677178E-01  7.29310164E+00
  23   23   23     O    8   --   1.34037449E+02  8.25895467E+00  3.67894469E-01  6.00875684E+00
  24   24   24     O    8   --   1.24369051E+02  9.05709709E+00 -3.11514241E-01  7.07527425E+00
  25   25   25     O    8   --   1.47187959E+02  7.89786278E+00  7.31013577E-02  6.00915598E+00
  26   26   26     O    8   --   1.24588554E+02  9.01535948E+00  6.38224863E-02  7.07463677E+00
  27   27   27     O    8   --   8.13363860E+01  9.22168425E+00  1.32083987E-01  7.29347197E+00
  28   28   28     O    8   --   8.17038489E+01  9.24605370E+00 -3.06792968E-03  7.29365892E+00
  29   29   29     O    8   --   1.29492887E+02  7.91835816E+00  7.24151710E-03  6.00731605E+00
  30   30   30     O    8   --   1.24681740E+02  9.04091538E+00 -1.37509622E-01  7.07523815E+00
  31   31   31     O    8   --   1.44144447E+02  7.99477926E+00  2.07825586E-01  6.00946253E+00
  32   32   32     O    8   --   1.23229919E+02  9.04405216E+00  4.97013825E-02  7.07557001E+00
  33   33   33     O    8   --   8.05682442E+01  9.24866829E+00  7.02068027E-01  7.29280246E+00
  34   34   34     O    8   --   8.18125922E+01  9.26549707E+00  6.77883568E-02  7.29386960E+00
  35   35   35     O    8   --   1.33012115E+02  7.96159059E+00 -4.15108154E-01  6.01020811E+00
  36   36   36     O    8   --   1.22951399E+02  9.13422685E+00 -5.35817943E-02  7.07542266E+00
  37   37   37     Ti   22  --   4.90562160E+01  1.85077115E+01  3.83191553E-02  9.64041083E+00
  38   38   38     Ti   22  --   4.90636386E+01  1.84395156E+01  9.66523347E-04  9.64068357E+00
  39   39   39     Ti   22  --   4.91057750E+01  1.85295898E+01  8.40252801E-02  9.64083025E+00
  40   40   40     Ti   22  --   4.90804188E+01  1.84345153E+01  4.08287690E-02  9.64064398E+00
  41   41   41     Ti   22  --   4.90827253E+01  1.85115636E+01  2.19869223E-02  9.64041482E+00
  42   42   42     Ti   22  --   4.91153201E+01  1.84146579E+01 -1.41059853E-01  9.64098266E+00
  43   43   43     Ti   22  --   4.91158990E+01  1.85217268E+01  7.47504036E-01  9.64090463E+00
  44   44   44     Ti   22  --   4.90678158E+01  1.84295942E+01  5.96466675E-02  9.64074171E+00
  45   45   45     Ti   22  --   4.90553729E+01  1.84909270E+01 -2.23720958E-01  9.64037258E+00
  46   46   46     Ti   22  --   4.91163033E+01  1.84240059E+01 -4.47548283E-02  9.64117247E+00
  47   47   47     Ti   22  --   4.90595530E+01  1.84890667E+01  1.21222095E-01  9.64076703E+00
  48   48   48     Ti   22  --   4.90582249E+01  1.84489500E+01  1.04148730E-02  9.64056909E+00
  49   49   49     Xe   54  --   3.82283334E+02  6.11848153E+01  3.86715010E-01  7.98110887E+00
  50   50   50     Xe   54  --   3.84631976E+02  5.39726202E+01 -1.34891840E-01  7.98520475E+00
  51   51   51     Xe   54  --   4.32937088E+02  5.22147514E+01  1.24472257E-01  7.98197598E+00
  52   52   52     Xe   54  --   3.89743146E+02  5.05420492E+01 -7.08584702E-02  7.98161548E+00
  53   53   53     Xe   54  --   3.83754138E+02  6.27564550E+01 -1.27591259E+00  7.98432142E+00
  54   54   54     Xe   54  --   3.80822413E+02  5.30979212E+01  9.72733085E-01  7.97970639E+00
  55   55   55     Xe   54  --   3.85550806E+02  5.28185308E+01 -3.41398967E-01  7.98439502E+00
  56   56   56     Xe   54  --   4.29131544E+02  5.06821701E+01  2.92968514E-01  7.98072340E+00
  57   57   57     Xe   54  --   4.28910367E+02  5.44587538E+01  7.82692727E-01  7.97999732E+00
  58   58   58     Xe   54  --   3.86385397E+02  5.02646363E+01  2.44649637E-01  7.98528550E+00
  59   59   59     Xe   54  --   3.89206649E+02  5.29342636E+01 -5.69717391E-01  7.98214037E+00
  60   60   60     Xe   54  --   4.35915689E+02  5.06204212E+01 -1.21357348E+00  7.98213942E+00
  61    --   --    ??   --  --   3.41226515E-01  8.18065458E-05  2.78664854E-02  8.09265706E-05
  62    --   --    ??   --  --   2.18590885E-01  2.45678489E-05 -5.02965048E-03  2.38532457E-05
------------------------------------------------------------------------------------------------
  Sum                            9.48860170E+03  1.18241014E+03  1.58186181E-11  4.55999983E+02
```

The error bar is the root of the sum of the squares of the two changes in each element's mean. It covers the settings and the choice between these two functionals, and not the choice of how to divide space.

| Element | First run (e) | Lighter settings (e) | HSE06 (e) | ± |
| --- | --- | --- | --- | --- |
| Ti | +2.292 | +2.287 | +2.359 | 0.073 |
| Xe | +0.017 | +0.017 | +0.018 | 0.001 |
| O | -0.770 | -0.768 | -0.792 | 0.025 |

Hirshfeld's rule divides space otherwise. It shares the density at each point among the atoms in proportion to their free, neutral densities, and usually gives smaller charges. Here it was applied to the smooth valence density of the first run.

```
* Integrated atomic properties
# Integrable properties 1 to 4
# Id   cp   ncp   Name  Z   mult     Volume            Pop             Lap          electrons
  1    1    1      O    8   --   1.25519871E+02  8.01384712E+00 -2.23033530E-02  6.00592280E+00
  2    2    2      O    8   --   7.40973378E+01  8.30214028E+00 -1.93675059E+00  6.32215371E+00
  3    3    3      O    8   --   4.90767126E+01  8.26939542E+00 -2.63670925E+00  6.30712071E+00
  4    4    4      O    8   --   4.92872551E+01  8.26401551E+00 -2.63795409E+00  6.30706316E+00
  5    5    5      O    8   --   1.47209021E+02  8.00104098E+00 -3.71865938E-02  6.00872135E+00
  6    6    6      O    8   --   7.38866723E+01  8.29786929E+00 -1.93754924E+00  6.32242197E+00
  7    7    7      O    8   --   1.32832236E+02  8.00089439E+00 -4.39553832E-02  6.00975035E+00
  8    8    8      O    8   --   7.44233339E+01  8.34440752E+00 -1.94276598E+00  6.32168175E+00
  9    9    9      O    8   --   4.91870048E+01  8.26880587E+00 -2.63799681E+00  6.30708795E+00
  10   10   10     O    8   --   4.91017256E+01  8.26466030E+00 -2.63666290E+00  6.30699574E+00
  11   11   11     O    8   --   1.26397115E+02  8.01513498E+00 -2.56388587E-02  6.00577761E+00
  12   12   12     O    8   --   7.41759052E+01  8.27555107E+00 -1.93258335E+00  6.32184937E+00
  13   13   13     O    8   --   1.34268221E+02  8.00322495E+00 -3.88648917E-02  6.00949122E+00
  14   14   14     O    8   --   7.42043262E+01  8.29981179E+00 -1.93541681E+00  6.32186897E+00
  15   15   15     O    8   --   4.92917212E+01  8.27405525E+00 -2.63930257E+00  6.30708485E+00
  16   16   16     O    8   --   4.90919886E+01  8.26251308E+00 -2.63629111E+00  6.30704593E+00
  17   17   17     O    8   --   1.43896392E+02  7.97675017E+00 -3.43953234E-02  6.00927479E+00
  18   18   18     O    8   --   7.43246015E+01  8.31042177E+00 -1.93814978E+00  6.32174144E+00
  19   19   19     O    8   --   1.29880946E+02  7.98005703E+00 -1.76224035E-02  6.00568156E+00
  20   20   20     O    8   --   7.39601763E+01  8.32405690E+00 -1.93921846E+00  6.32198311E+00
  21   21   21     O    8   --   4.92814167E+01  8.27241410E+00 -2.63874070E+00  6.30705399E+00
  22   22   22     O    8   --   4.90497317E+01  8.26297030E+00 -2.63611989E+00  6.30713129E+00
  23   23   23     O    8   --   1.33637878E+02  8.04512977E+00 -3.32618821E-02  6.00965859E+00
  24   24   24     O    8   --   7.39568554E+01  8.29024070E+00 -1.93542580E+00  6.32200172E+00
  25   25   25     O    8   --   1.46860461E+02  7.98543147E+00 -3.90836867E-02  6.00918794E+00
  26   26   26     O    8   --   7.47199351E+01  8.28138535E+00 -1.93285456E+00  6.32162082E+00
  27   27   27     O    8   --   4.91743116E+01  8.27039929E+00 -2.63760833E+00  6.30700010E+00
  28   28   28     O    8   --   4.92597147E+01  8.26386235E+00 -2.63822339E+00  6.30708647E+00
  29   29   29     O    8   --   1.30165464E+02  8.04708196E+00 -3.33678918E-02  6.00569944E+00
  30   30   30     O    8   --   7.46363720E+01  8.30538290E+00 -1.93723879E+00  6.32182320E+00
  31   31   31     O    8   --   1.43494541E+02  8.08555509E+00 -4.21032862E-02  6.00892953E+00
  32   32   32     O    8   --   7.35526011E+01  8.33598007E+00 -1.94208884E+00  6.32239330E+00
  33   33   33     O    8   --   4.90453742E+01  8.26676656E+00 -2.63637173E+00  6.30706654E+00
  34   34   34     O    8   --   4.92719695E+01  8.26600441E+00 -2.63846199E+00  6.30710055E+00
  35   35   35     O    8   --   1.33677741E+02  7.98412209E+00 -3.94660340E-02  6.00949929E+00
  36   36   36     O    8   --   7.37993126E+01  8.28058008E+00 -1.93493562E+00  6.32205552E+00
  37   37   37     Ti   22  --   1.40888815E+02  2.10186131E+01  4.63575509E+00  1.14095876E+01
  38   38   38     Ti   22  --   1.40982917E+02  2.09664131E+01  4.63592177E+00  1.14096036E+01
  39   39   39     Ti   22  --   1.40933108E+02  2.09925595E+01  4.63486036E+00  1.14087611E+01
  40   40   40     Ti   22  --   1.41219436E+02  2.08509344E+01  4.64076575E+00  1.14089320E+01
  41   41   41     Ti   22  --   1.41157289E+02  2.08363167E+01  4.64158633E+00  1.14093952E+01
  42   42   42     Ti   22  --   1.41340053E+02  2.09214043E+01  4.63708250E+00  1.14086843E+01
  43   43   43     Ti   22  --   1.41541276E+02  2.09296762E+01  4.63676397E+00  1.14091097E+01
  44   44   44     Ti   22  --   1.40241643E+02  2.08668384E+01  4.64233393E+00  1.14101775E+01
  45   45   45     Ti   22  --   1.40799295E+02  2.09209609E+01  4.63834283E+00  1.14093155E+01
  46   46   46     Ti   22  --   1.41595925E+02  2.10032133E+01  4.63239292E+00  1.14084861E+01
  47   47   47     Ti   22  --   1.40628834E+02  2.09656386E+01  4.63544465E+00  1.14097094E+01
  48   48   48     Ti   22  --   1.40983789E+02  2.09299390E+01  4.63751641E+00  1.14092965E+01
  49   49   49     Xe   54  --   3.67258882E+02  5.23043601E+01 -5.49911323E-02  7.93900002E+00
  50   50   50     Xe   54  --   3.68860548E+02  5.19319393E+01 -6.73479585E-02  7.94468678E+00
  51   51   51     Xe   54  --   4.33147732E+02  7.90655687E+01  5.30488601E-02  7.98488840E+00
  52   52   52     Xe   54  --   3.75296650E+02  5.21879559E+01 -6.24680414E-02  7.93872001E+00
  53   53   53     Xe   54  --   3.69786390E+02  5.18263207E+01 -8.96546872E-02  7.93511241E+00
  54   54   54     Xe   54  --   3.67951163E+02  5.14632620E+01 -7.67958684E-02  7.93007130E+00
  55   55   55     Xe   54  --   3.71430672E+02  5.21159729E+01 -8.86770439E-02  7.93603148E+00
  56   56   56     Xe   54  --   4.26750255E+02  5.26302971E+01  6.16543766E-02  7.98386600E+00
  57   57   57     Xe   54  --   4.27600266E+02  5.24585225E+01  6.05639667E-02  7.98349813E+00
  58   58   58     Xe   54  --   3.71562012E+02  5.20699980E+01 -8.12256641E-02  7.94001620E+00
  59   59   59     Xe   54  --   3.74189273E+02  5.20607373E+01 -5.46316040E-02  7.94234628E+00
  60   60   60     Xe   54  --   4.34759233E+02  5.18452174E+01  5.44284770E-02  7.98467754E+00
------------------------------------------------------------------------------------------------
  Sum                            9.48860170E+03  1.19815462E+03  2.78780617E-09  4.56000000E+02
```

critic2 took 23.4 s, reading the grids included, with 16 threads (AMD EPYC).

| Element | Valence | Mean N | Hirshfeld charge (e) | Bader charge (e) |
| --- | --- | --- | --- | --- |
| Ti | 12 | 11.409 | +0.591 | +2.292 |
| Xe | 8 | 7.954 | +0.046 | +0.017 |
| O | 6 | 6.212 | -0.212 | -0.770 |

The nominal charges are oxidation states that were assumed with the composition, and not calculated, so they need not be this structure's. Against them the mean Bader charges are Ti +2.29 for +4 (57%), Xe +0.02 for +2 (1%) and O -0.77 for -2 (38%).

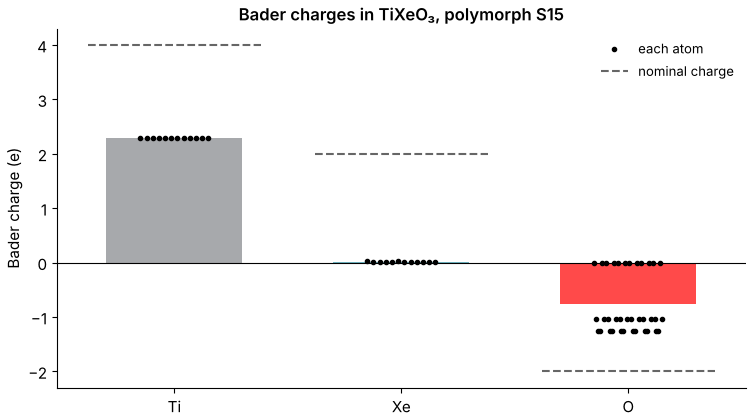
The Bader charge of each atom (dots) and each element's mean (bars), with the assumed nominal charges (dashed).

Neighbours are pairs with no third atom in the sphere that they span, and within 1.2 times either atom's nearest distance, with each distance scaled by the two covalent radii. A contact with under a fifth of the density of the densest one between the same elements is left out, as is one whose line dips twice. Along each pair's straight line the density of all electrons was interpolated, and its least value found. That lies close to the bond critical point of an unbent bond. It is low where closed shells touch, and higher where electrons are shared. Its place divides the distance into two radii.

| Pair | Distance (Å) | In the cell | Least density (e/Å³) | First radius (Å) | Second radius (Å) |
| --- | --- | --- | --- | --- | --- |
| O1–O11 | 1.209 | 1 | 3.731 | 0.60 | 0.60 |
| O13–O5 | 1.209 | 1 | 3.729 | 0.60 | 0.60 |
| O17–O7 | 1.209 | 1 | 3.731 | 0.60 | 0.60 |
| O19–O29 | 1.209 | 1 | 3.726 | 0.60 | 0.60 |
| O23–O31 | 1.209 | 1 | 3.732 | 0.60 | 0.60 |
| O25–O35 | 1.209 | 1 | 3.729 | 0.60 | 0.60 |
| Ti1–O6 | 1.812 | 1 | 1.043 | 0.92 | 0.89 |
| Ti4–O2 | 1.812 | 1 | 1.043 | 0.92 | 0.89 |
| Ti5–O6 | 1.812 | 1 | 1.043 | 0.92 | 0.89 |
| Ti6–O14 | 1.812 | 1 | 1.044 | 0.92 | 0.89 |
| Ti7–O24 | 1.812 | 1 | 1.044 | 0.92 | 0.89 |
| Ti8–O32 | 1.812 | 1 | 1.043 | 0.92 | 0.89 |
| Ti9–O36 | 1.812 | 1 | 1.043 | 0.92 | 0.89 |
| Ti10–O20 | 1.812 | 1 | 1.044 | 0.92 | 0.89 |
| Ti11–O36 | 1.812 | 1 | 1.043 | 0.92 | 0.89 |
| Ti12–O32 | 1.812 | 1 | 1.043 | 0.92 | 0.89 |
| Ti1–O12 | 1.813 | 1 | 1.042 | 0.92 | 0.89 |
| Ti2–O14 | 1.813 | 1 | 1.043 | 0.92 | 0.89 |
| Ti2–O2 | 1.813 | 1 | 1.042 | 0.92 | 0.89 |
| Ti3–O12 | 1.813 | 1 | 1.043 | 0.92 | 0.89 |
| Ti3–O18 | 1.813 | 1 | 1.043 | 0.92 | 0.89 |
| Ti4–O8 | 1.813 | 1 | 1.042 | 0.92 | 0.89 |
| Ti5–O18 | 1.813 | 1 | 1.042 | 0.92 | 0.89 |
| Ti6–O8 | 1.813 | 1 | 1.043 | 0.92 | 0.89 |
| Ti7–O30 | 1.813 | 1 | 1.042 | 0.92 | 0.89 |
| Ti8–O20 | 1.813 | 1 | 1.042 | 0.92 | 0.89 |
| Ti9–O30 | 1.813 | 1 | 1.042 | 0.92 | 0.89 |
| Ti10–O26 | 1.813 | 1 | 1.042 | 0.92 | 0.89 |
| Ti11–O24 | 1.813 | 1 | 1.043 | 0.92 | 0.89 |
| Ti12–O26 | 1.813 | 1 | 1.042 | 0.92 | 0.89 |
| Ti3–O27 | 1.950 | 1 | 0.720 | 0.97 | 0.97 |
| Ti6–O16 | 1.950 | 1 | 0.720 | 0.97 | 0.97 |
| Ti7–O3 | 1.950 | 1 | 0.720 | 0.97 | 0.97 |
| Ti8–O22 | 1.950 | 1 | 0.719 | 0.97 | 0.97 |
| Ti10–O10 | 1.950 | 1 | 0.720 | 0.97 | 0.97 |
| Ti11–O33 | 1.950 | 1 | 0.720 | 0.97 | 0.97 |
| Ti11–O15 | 1.950 | 1 | 0.719 | 0.97 | 0.97 |
| Ti1–O3 | 1.951 | 1 | 0.718 | 0.98 | 0.98 |
| Ti1–O21 | 1.951 | 1 | 0.718 | 0.98 | 0.98 |
| Ti2–O4 | 1.951 | 1 | 0.718 | 0.98 | 0.98 |
| Ti2–O22 | 1.951 | 1 | 0.719 | 0.98 | 0.98 |
| Ti3–O9 | 1.951 | 1 | 0.719 | 0.98 | 0.98 |
| Ti4–O10 | 1.951 | 1 | 0.719 | 0.98 | 0.98 |
| Ti5–O33 | 1.951 | 1 | 0.719 | 0.98 | 0.98 |
| Ti6–O34 | 1.951 | 1 | 0.718 | 0.98 | 0.98 |
| Ti7–O21 | 1.951 | 1 | 0.719 | 0.98 | 0.98 |
| Ti8–O4 | 1.951 | 1 | 0.719 | 0.98 | 0.98 |
| Ti9–O27 | 1.951 | 1 | 0.719 | 0.98 | 0.98 |
| Ti10–O28 | 1.951 | 1 | 0.719 | 0.98 | 0.98 |
| Ti12–O34 | 1.951 | 1 | 0.718 | 0.98 | 0.98 |
| Ti12–O16 | 1.951 | 1 | 0.718 | 0.98 | 0.98 |
| Ti4–O28 | 1.952 | 1 | 0.717 | 0.98 | 0.98 |
| Ti5–O15 | 1.952 | 1 | 0.717 | 0.98 | 0.98 |
| Ti9–O9 | 1.952 | 1 | 0.717 | 0.98 | 0.98 |
| Ti1–O10 | 2.188 | 1 | 0.400 | 1.07 | 1.12 |
| Ti5–O16 | 2.188 | 1 | 0.400 | 1.07 | 1.12 |
| Ti2–O33 | 2.189 | 1 | 0.399 | 1.07 | 1.12 |
| Ti4–O27 | 2.189 | 1 | 0.399 | 1.07 | 1.12 |
| Ti8–O3 | 2.189 | 1 | 0.399 | 1.07 | 1.12 |
| Ti12–O9 | 2.189 | 1 | 0.399 | 1.07 | 1.12 |
| Ti9–O28 | 2.190 | 1 | 0.398 | 1.07 | 1.12 |
| Ti11–O22 | 2.190 | 1 | 0.398 | 1.07 | 1.12 |
| Ti7–O22 | 2.191 | 1 | 0.397 | 1.07 | 1.12 |
| Ti4–O21 | 2.192 | 1 | 0.395 | 1.07 | 1.12 |
| Ti6–O33 | 2.192 | 1 | 0.396 | 1.07 | 1.12 |
| Ti9–O34 | 2.192 | 1 | 0.396 | 1.07 | 1.12 |
| Ti3–O10 | 2.193 | 1 | 0.394 | 1.07 | 1.12 |
| Ti10–O3 | 2.193 | 1 | 0.395 | 1.07 | 1.12 |
| Ti12–O15 | 2.193 | 1 | 0.395 | 1.07 | 1.12 |
| Ti1–O4 | 2.194 | 1 | 0.393 | 1.08 | 1.12 |
| Ti3–O16 | 2.194 | 1 | 0.394 | 1.08 | 1.12 |
| Ti5–O4 | 2.195 | 1 | 0.393 | 1.08 | 1.12 |
| Ti8–O15 | 2.195 | 1 | 0.393 | 1.08 | 1.12 |
| Ti10–O9 | 2.195 | 1 | 0.393 | 1.08 | 1.12 |
| Ti2–O21 | 2.196 | 1 | 0.392 | 1.08 | 1.12 |
| Ti6–O27 | 2.196 | 1 | 0.392 | 1.08 | 1.12 |
| Ti7–O28 | 2.196 | 1 | 0.392 | 1.08 | 1.12 |
| Ti11–O34 | 2.196 | 1 | 0.391 | 1.08 | 1.12 |
| Xe1–O36 | 3.513 | 1 | 0.044 | 1.97 | 1.55 |
| Xe2–O8 | 3.521 | 1 | 0.043 | 1.97 | 1.55 |
| Xe1–O18 | 3.547 | 1 | 0.041 | 1.99 | 1.56 |
| Xe2–O26 | 3.553 | 1 | 0.040 | 1.99 | 1.56 |
| Xe11–O12 | 3.560 | 1 | 0.040 | 1.99 | 1.57 |
| Xe10–O32 | 3.561 | 1 | 0.040 | 1.99 | 1.57 |
| Xe4–O2 | 3.581 | 1 | 0.039 | 2.01 | 1.58 |
| Xe11–O30 | 3.592 | 1 | 0.038 | 2.01 | 1.58 |
| Xe4–O20 | 3.593 | 1 | 0.038 | 2.01 | 1.58 |
| Xe10–O14 | 3.593 | 1 | 0.038 | 2.01 | 1.58 |
| Xe5–O6 | 3.607 | 1 | 0.037 | 2.02 | 1.59 |
| Xe7–O24 | 3.618 | 1 | 0.037 | 2.03 | 1.59 |
| Xe1–O7 | 3.637 | 1 | 0.029 | 2.07 | 1.56 |
| Xe5–O24 | 3.642 | 1 | 0.035 | 2.04 | 1.60 |
| Xe7–O6 | 3.650 | 1 | 0.035 | 2.04 | 1.61 |
| Xe6–O32 | 3.686 | 1 | 0.033 | 2.06 | 1.62 |
| Xe6–O20 | 3.702 | 1 | 0.032 | 2.07 | 1.63 |
| Xe6–O23 | 3.706 | 1 | 0.025 | 2.11 | 1.59 |
| Xe11–O35 | 3.713 | 1 | 0.027 | 2.12 | 1.60 |
| Xe4–O13 | 3.719 | 1 | 0.026 | 2.12 | 1.60 |
| Xe6–O14 | 3.725 | 1 | 0.030 | 2.09 | 1.64 |
| Xe3–Xe8 | 4.154 | 1 | 0.034 | 2.08 | 2.08 |
| Xe12–Xe9 | 4.175 | 1 | 0.033 | 2.09 | 2.09 |
| Xe1–Xe3 | 4.194 | 1 | 0.032 | 2.10 | 2.10 |
| Xe2–Xe8 | 4.224 | 1 | 0.030 | 2.11 | 2.11 |
| Xe3–Xe7 | 4.234 | 1 | 0.030 | 2.12 | 2.12 |
| Xe11–Xe9 | 4.237 | 1 | 0.030 | 2.12 | 2.12 |
| Xe12–Xe6 | 4.237 | 1 | 0.030 | 2.12 | 2.12 |
| Xe5–Xe9 | 4.243 | 1 | 0.029 | 2.12 | 2.12 |
| Xe1–Xe11 | 4.255 | 1 | 0.029 | 2.13 | 2.13 |
| Xe4–Xe8 | 4.259 | 1 | 0.029 | 2.13 | 2.13 |
| Xe1–Xe11 | 4.267 | 1 | 0.028 | 2.13 | 2.13 |
| Xe10–Xe12 | 4.268 | 1 | 0.028 | 2.13 | 2.13 |
| Xe2–Xe4 | 4.273 | 1 | 0.028 | 2.14 | 2.14 |
| Xe1–Xe7 | 4.281 | 1 | 0.028 | 2.14 | 2.14 |
| Xe11–Xe5 | 4.287 | 1 | 0.027 | 2.14 | 2.14 |
| Xe10–Xe6 | 4.299 | 1 | 0.027 | 2.15 | 2.15 |
| Xe10–Xe8 | 4.306 | 1 | 0.026 | 2.15 | 2.15 |
| Xe10–Xe2 | 4.309 | 1 | 0.026 | 2.15 | 2.15 |
| Xe10–Xe2 | 4.316 | 1 | 0.026 | 2.16 | 2.16 |
| Xe12–Xe2 | 4.319 | 1 | 0.026 | 2.16 | 2.16 |
| Xe4–Xe6 | 4.327 | 1 | 0.025 | 2.16 | 2.16 |
| Xe11–Xe7 | 4.345 | 1 | 0.025 | 2.17 | 2.17 |
| Xe2–Xe4 | 4.351 | 1 | 0.024 | 2.18 | 2.18 |
| Xe1–Xe5 | 4.357 | 1 | 0.024 | 2.18 | 2.18 |
| Xe4–Xe6 | 4.375 | 1 | 0.023 | 2.19 | 2.19 |
| Xe5–Xe7 | 4.393 | 1 | 0.022 | 2.20 | 2.20 |
| Xe1–Xe7 | 4.394 | 1 | 0.023 | 2.20 | 2.20 |
| Xe3–Xe5 | 4.399 | 1 | 0.022 | 2.20 | 2.20 |
| Xe10–Xe4 | 4.399 | 1 | 0.022 | 2.20 | 2.20 |
| Xe7–Xe9 | 4.401 | 1 | 0.022 | 2.20 | 2.20 |
| Xe5–Xe7 | 4.402 | 1 | 0.022 | 2.20 | 2.20 |
| Xe11–Xe5 | 4.404 | 1 | 0.022 | 2.20 | 2.20 |
| Xe3–Xe9 | 4.413 | 1 | 0.022 | 2.21 | 2.21 |
| Xe12–Xe8 | 4.424 | 1 | 0.021 | 2.21 | 2.21 |
| Xe10–Xe6 | 4.426 | 1 | 0.021 | 2.21 | 2.21 |
| Xe2–Xe6 | 4.474 | 1 | 0.020 | 2.24 | 2.24 |
| Xe2–Xe6 | 4.497 | 1 | 0.019 | 2.25 | 2.25 |
| Xe3–Xe9 | 4.511 | 1 | 0.018 | 2.26 | 2.26 |
| Xe12–Xe8 | 4.516 | 1 | 0.018 | 2.26 | 2.26 |
| Xe10–Xe4 | 4.567 | 1 | 0.017 | 2.28 | 2.28 |

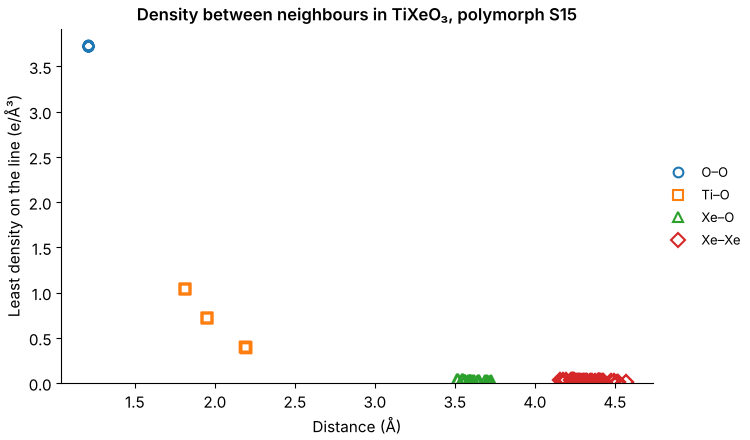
The least electron density on the straight line between each pair of neighbours, against their distance.

This is the density in e/Å³ along the densest contact of each pair of elements, against the share of the way from the first atom to the second.

| Share | O–O, 1.21 Å | Ti–O, 1.81 Å | Xe–O, 3.51 Å | Xe–Xe, 4.15 Å |
| --- | --- | --- | --- | --- |
| 0.15 | 15.2 | 16.8 | 9.05 | 4.02 |
| 0.20 | 7.22 | 9.91 | 2.36 | 1.32 |
| 0.25 | 5.6 | 7.31 | 1.12 | 0.683 |
| 0.30 | 4.92 | 4.72 | 0.65 | 0.347 |
| 0.35 | 4.41 | 2.85 | 0.366 | 0.17 |
| 0.40 | 4.04 | 1.76 | 0.2 | 0.0827 |
| 0.45 | 3.81 | 1.22 | 0.108 | 0.0448 |
| 0.50 | 3.73 | 1.05 | 0.0621 | 0.0343 |
| 0.55 | 3.81 | 1.12 | 0.0446 | 0.0448 |
| 0.60 | 4.04 | 1.41 | 0.0497 | 0.0828 |
| 0.65 | 4.41 | 1.93 | 0.0865 | 0.17 |
| 0.70 | 4.92 | 2.73 | 0.187 | 0.347 |
| 0.75 | 5.59 | 3.88 | 0.436 | 0.684 |
| 0.80 | 7.22 | 5.38 | 1.07 | 1.32 |
| 0.85 | 15.2 | 7.3 | 2.56 | 4.02 |

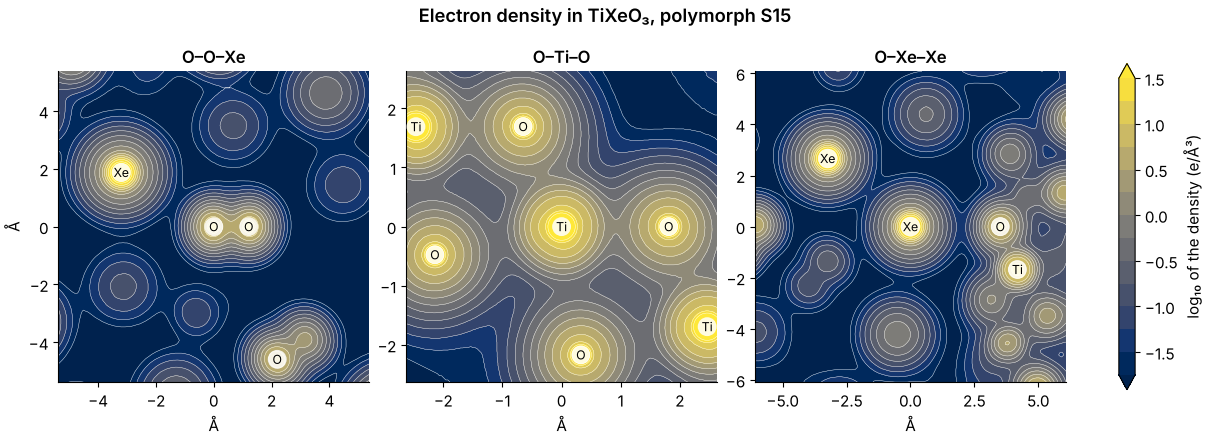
The density of all electrons in planes through O–O–Xe, O–Ti–O and O–Xe–Xe, with contours a quarter of a decade apart. Atoms within 0.35 Å of a plane are labelled.

The electron localisation function, ELF, is near 1 where electrons pair, 0.5 in a uniform gas, and near 0 between closed shells. It was found from the smooth valence orbitals, as the mean of the two spins', on a grid of 48×54×128 points, so it is only qualitative near a nucleus, and means nothing inside the cores. These are its values along the same lines.

| Share | O–O | Ti–O | Xe–O | Xe–Xe |
| --- | --- | --- | --- | --- |
| 0.25 | 0.48 | 0.80 | 0.90 | 0.90 |
| 0.30 | 0.59 | 0.77 | 0.89 | 0.85 |
| 0.35 | 0.68 | 0.64 | 0.85 | 0.75 |
| 0.40 | 0.76 | 0.43 | 0.77 | 0.41 |
| 0.45 | 0.80 | 0.26 | 0.50 | 0.07 |
| 0.50 | 0.82 | 0.26 | 0.12 | 0.02 |
| 0.55 | 0.80 | 0.42 | 0.02 | 0.07 |
| 0.60 | 0.76 | 0.64 | 0.03 | 0.43 |
| 0.65 | 0.69 | 0.79 | 0.17 | 0.75 |
| 0.70 | 0.59 | 0.83 | 0.54 | 0.85 |
| 0.75 | 0.47 | 0.80 | 0.75 | 0.90 |

| Pair | Mean ELF where the density is least |
| --- | --- |
| O–O | 0.82 |
| Ti–O | 0.21 |
| Xe–O | 0.02 |
| Xe–Xe | 0.02 |

Its maxima above 0.6 that lie over 0.45 Å from every nucleus mark bonding pairs, lone pairs, or the closed outer shell of an anion or a cation. One this close to a heavy atom can lie inside its core. In a void with almost no density the function is unreliable. Those over 0.5 Å beyond the nearest atom's covalent radius aren't listed. This is the highest beside each site.

| Nearest site | ELF | Fractional position | Distance (Å) | Next nearest | Its distance (Å) |
| --- | --- | --- | --- | --- | --- |
| Xe1 | 0.90 | 0.688 0.481 0.242 | 0.94 | O7 | 3.07 |
| Xe4 | 0.90 | 0.771 0.315 0.758 | 0.95 | O13 | 3.28 |
| Xe11 | 0.90 | 0.188 0.296 0.242 | 0.96 | O35 | 3.03 |
| Xe2 | 0.90 | 0.271 0.556 0.766 | 0.96 | O31 | 3.26 |
| Xe6 | 0.90 | 0.271 0.056 0.750 | 0.96 | O23 | 3.33 |
| Xe7 | 0.90 | 0.042 0.852 0.266 | 0.94 | O6 | 3.29 |
| Xe5 | 0.90 | 0.521 0.926 0.266 | 0.96 | O24 | 3.23 |
| Xe10 | 0.90 | 0.000 0.759 0.758 | 0.96 | Xe2 | 3.43 |
| Xe8 | 0.90 | 0.708 0.500 0.891 | 0.94 | O13 | 3.10 |
| Xe3 | 0.90 | 0.688 0.741 0.141 | 0.94 | Xe5 | 3.48 |
| Xe9 | 0.90 | 0.146 0.963 0.070 | 0.95 | O29 | 3.17 |
| Xe12 | 0.90 | 0.333 0.907 0.938 | 0.94 | O1 | 3.08 |
| O25 | 0.90 | 0.271 0.593 0.125 | 0.59 | O35 | 1.62 |
| O13 | 0.90 | 0.646 0.185 0.883 | 0.60 | O5 | 1.63 |
| O5 | 0.90 | 0.688 0.000 0.914 | 0.60 | O13 | 1.61 |
| O19 | 0.90 | 0.854 0.315 0.016 | 0.61 | O29 | 1.63 |
| O11 | 0.90 | 0.438 0.389 0.992 | 0.61 | O1 | 1.64 |
| O17 | 0.90 | 0.833 0.093 0.109 | 0.58 | O7 | 1.62 |
| O1 | 0.90 | 0.521 0.167 0.984 | 0.61 | O11 | 1.65 |
| O31 | 0.90 | 0.146 0.463 0.891 | 0.58 | O23 | 1.60 |
| O23 | 0.90 | 0.229 0.259 0.875 | 0.57 | O31 | 1.61 |
| O29 | 0.90 | 0.021 0.167 0.984 | 0.58 | O19 | 1.61 |
| O35 | 0.90 | 0.188 0.370 0.117 | 0.57 | O25 | 1.61 |
| O7 | 0.90 | 0.750 0.296 0.133 | 0.61 | O17 | 1.65 |
| O24 | 0.86 | 0.354 0.926 0.375 | 0.58 | Ti7 | 2.18 |
| O18 | 0.86 | 0.854 0.593 0.375 | 0.58 | Ti5 | 2.18 |

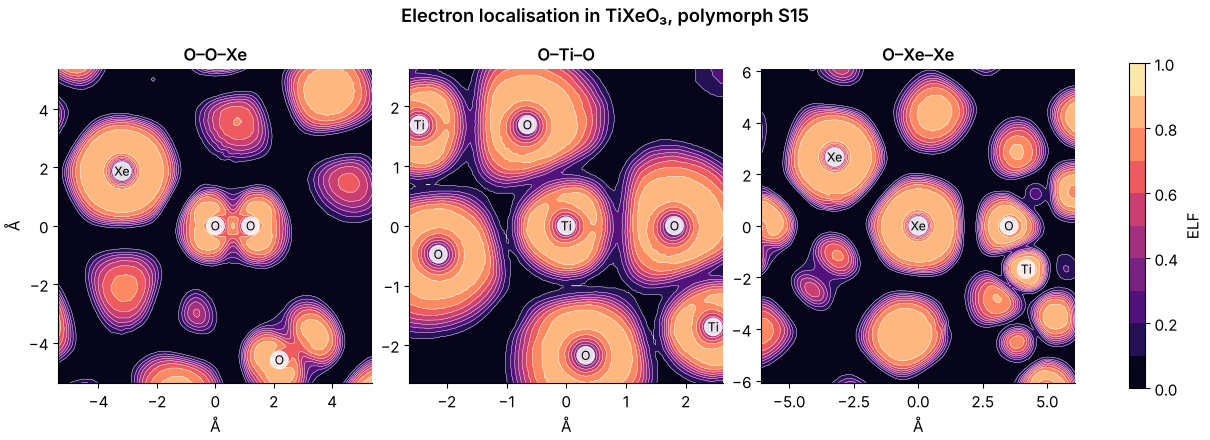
The electron localisation function of the valence electrons in planes through O–O–Xe, O–Ti–O and O–Xe–Xe. Atoms within 0.35 Å of a plane are labelled, and values inside their cores mean nothing. Any specks or ragged edges where the density is low are numerical noise.

VASP averages an electron's electrostatic energy in the smooth density over a small sphere round each nucleus. Between atoms of one element, a lower energy tends to bind the core electrons more tightly. It isn't a core level, which also feels exchange and correlation, and the true shape of the atom's own shells inside its sphere. So calculated core levels can split by more or less. These are VASP's values in eV, with the atoms in order of atomic number.

```
 average (electrostatic) potential at core
       1-126.7055       2-124.6128       3-124.8506       4-124.8471       5-126.7027
       6-124.6112       7-126.7049       8-124.6153       9-124.8502      10-124.8517
      11-126.7057      12-124.6161      13-126.7046      14-124.6169      15-124.8482
      16-124.8509      17-126.7035      18-124.6161      19-126.7479      20-124.6167
      21-124.8475      22-124.8523      23-126.7074      24-124.6170      25-126.6993
      26-124.6150      27-124.8501      28-124.8496      29-126.7472      30-124.6137
      31-126.7068      32-124.6130      33-124.8531      34-124.8479      35-126.7014
      36-124.6143      37-110.8362      38-110.8365      39-110.8370      40-110.8348
      41-110.8347      42-110.8357      43-110.8356      44-110.8357      45-110.8350
      46-110.8354      47-110.8348      48-110.8348      49 -60.4592      50 -60.4663
      51 -60.4447      52 -60.4792      53 -60.4884      54 -60.4819      55 -60.4849
      56 -60.4390      57 -60.4461      58 -60.4760      59 -60.4713      60 -60.4440
```

| Site | Energy at the core (eV) | Below the element's mean (eV) | Madelung potential of the Bader charges (V) | Of the nominal charges (V) |
| --- | --- | --- | --- | --- |
| Ti1 | -110.836 | 0.00 | -20.77 | -6.16 |
| Ti2 | -110.837 | 0.00 | -20.77 | -6.47 |
| Ti3 | -110.837 | 0.00 | -20.75 | -6.36 |
| Ti4 | -110.835 | 0.00 | -20.77 | -6.50 |
| Ti5 | -110.835 | 0.00 | -20.77 | -6.04 |
| Ti6 | -110.836 | 0.00 | -20.76 | -6.17 |
| Ti7 | -110.836 | 0.00 | -20.76 | -6.13 |
| Ti8 | -110.836 | 0.00 | -20.77 | -6.45 |
| Ti9 | -110.835 | 0.00 | -20.77 | -6.36 |
| Ti10 | -110.835 | 0.00 | -20.76 | -6.47 |
| Ti11 | -110.835 | 0.00 | -20.76 | -6.03 |
| Ti12 | -110.835 | 0.00 | -20.77 | -6.16 |
| Xe1 | -60.459 | -0.01 | -1.73 | -5.63 |
| Xe2 | -60.466 | 0.00 | -1.70 | -2.64 |
| Xe3 | -60.445 | -0.02 | -1.73 | -41.34 |
| Xe4 | -60.479 | +0.01 | -1.73 | -6.71 |
| Xe5 | -60.488 | +0.02 | -1.68 | -0.95 |
| Xe6 | -60.482 | +0.02 | -1.72 | -5.22 |
| Xe7 | -60.485 | +0.02 | -1.68 | -0.70 |
| Xe8 | -60.439 | -0.03 | -1.74 | -43.31 |
| Xe9 | -60.446 | -0.02 | -1.74 | -42.57 |
| Xe10 | -60.476 | +0.01 | -1.69 | -1.52 |
| Xe11 | -60.471 | +0.01 | -1.73 | -6.46 |
| Xe12 | -60.444 | -0.02 | -1.73 | -42.21 |
| O1 | -126.706 | +1.31 | -1.79 | -66.74 |
| O2 | -124.613 | -0.78 | +16.62 | +58.36 |
| O3 | -124.851 | -0.54 | +21.68 | +66.74 |
| O4 | -124.847 | -0.54 | +21.66 | +66.56 |
| O5 | -126.703 | +1.31 | -1.70 | -40.31 |
| O6 | -124.611 | -0.78 | +16.63 | +59.63 |
| O7 | -126.705 | +1.31 | -1.70 | -40.79 |
| O8 | -124.615 | -0.78 | +16.62 | +59.08 |
| O9 | -124.850 | -0.54 | +21.68 | +66.64 |
| O10 | -124.852 | -0.54 | +21.68 | +66.55 |
| O11 | -126.706 | +1.31 | -1.78 | -66.54 |
| O12 | -124.616 | -0.78 | +16.62 | +58.90 |
| O13 | -126.705 | +1.31 | -1.70 | -43.33 |
| O14 | -124.617 | -0.78 | +16.62 | +59.04 |
| O15 | -124.848 | -0.54 | +21.67 | +66.80 |
| O16 | -124.851 | -0.54 | +21.68 | +66.77 |
| O17 | -126.704 | +1.31 | -1.71 | -41.98 |
| O18 | -124.616 | -0.78 | +16.62 | +59.06 |
| O19 | -126.748 | +1.36 | -1.78 | -66.08 |
| O20 | -124.617 | -0.78 | +16.62 | +58.40 |
| O21 | -124.847 | -0.54 | +21.67 | +66.65 |
| O22 | -124.852 | -0.54 | +21.68 | +66.67 |
| O23 | -126.707 | +1.32 | -1.70 | -41.27 |
| O24 | -124.617 | -0.78 | +16.62 | +59.62 |
| O25 | -126.699 | +1.31 | -1.69 | -39.40 |
| O26 | -124.615 | -0.78 | +16.61 | +59.12 |
| O27 | -124.850 | -0.54 | +21.67 | +66.61 |
| O28 | -124.850 | -0.54 | +21.68 | +66.52 |
| O29 | -126.747 | +1.36 | -1.78 | -65.98 |
| O30 | -124.614 | -0.78 | +16.62 | +58.94 |
| O31 | -126.707 | +1.31 | -1.71 | -42.61 |
| O32 | -124.613 | -0.78 | +16.63 | +59.05 |
| O33 | -124.853 | -0.54 | +21.68 | +66.87 |
| O34 | -124.848 | -0.54 | +21.67 | +66.74 |
| O35 | -126.701 | +1.31 | -1.71 | -43.51 |
| O36 | -124.614 | -0.78 | +16.63 | +59.06 |

The Madelung potentials are Ewald sums over point charges at the other nuclei. A higher one binds electrons more tightly, but it leaves out the atom's own charge and the shapes of its neighbours, so it need not follow small shifts. Their energy, E = ½ Σ qV, is -9.22 eV per atom with the Bader charges and -20.99 with the nominal ones.

## Inelastic neutron scattering of polymorph S15

The phonons here are calculated in the learned interatomic potential that was used for the structure search.

A neutron that creates a phonon loses that phonon's energy, so the scattering at each momentum transfer Q maps the spectrum. For one mode of angular frequency ω and eigenvector e, the strength is |Σ b·exp(−Q·U·Q/2)·(Q·e)/√m|²·(n + 1)·ħ/(2ω). Σ runs over the primitive cell's N atoms, b is the natural element's coherent scattering length in pymatgen's table, U the atom's mean square displacement, m its mass and n the mode's occupation. The dynamical matrix is taken at Q with the atoms' positions in its phases, so e already holds the phase factor through which the atoms interfere. S(Q, E) is the sum of the strengths in an energy bin, averaged over the directions of Q, and divided by N and by the bin's width. Modes under 0.1 THz are left out.

### Polymorph S15

The phonons are the learned potential's, from a supercell of 1920 atoms. In each of 40 shells of Q, 0.25 1/Å thick, 100 vectors were drawn at random. The table gives S(Q, E) in thousandths of fm² per meV and atom, averaged over ranges of Q in 1/Å. Empty rows are skipped. Below the optical modes the scattering comes from few of the vectors, and is the least sure. Warming fills the low modes, but its thermal factor also weakens every one-phonon line, so the warm spectrum can lie under the cold one at high energies.

| Energy (meV) | 20 K, Q 0 to 2 | 20 K, Q 2 to 4 | 20 K, Q 4 to 6 | 20 K, Q 6 to 8 | 20 K, Q 8 to 10 | 300 K, Q 2 to 10 |
| --- | --- | --- | --- | --- | --- | --- |
| 0.0 to 2.6 | 46.7 | 306.9 | 476.3 | 502.0 | 369.9 | 295.1 |
| 2.6 to 5.2 | 40.8 | 198.0 | 385.5 | 417.0 | 334.5 | 125.3 |
| 5.2 to 7.8 | 18.1 | 73.4 | 139.3 | 134.0 | 80.8 | 53.2 |
| 7.8 to 10.4 | 10.8 | 44.1 | 66.7 | 75.4 | 60.5 | 33.1 |
| 10.4 to 13.0 | 0.0 | 5.0 | 9.7 | 17.3 | 26.6 | 26.5 |
| 13.0 to 15.6 | 0.1 | 5.0 | 12.9 | 17.3 | 35.8 | 28.4 |
| 15.6 to 18.1 | 0.1 | 5.0 | 13.7 | 19.7 | 33.1 | 24.0 |
| 18.1 to 20.7 | 0.4 | 7.1 | 17.0 | 29.8 | 47.2 | 30.7 |
| 20.7 to 23.3 | 0.6 | 6.6 | 19.3 | 27.9 | 44.4 | 28.0 |
| 23.3 to 25.9 | 1.1 | 12.4 | 31.5 | 50.6 | 83.1 | 45.1 |
| 25.9 to 28.5 | 1.5 | 13.2 | 31.6 | 54.6 | 83.0 | 44.0 |
| 28.5 to 31.1 | 1.4 | 11.0 | 25.6 | 44.5 | 63.4 | 34.0 |
| 31.1 to 33.7 | 0.7 | 5.4 | 13.1 | 25.9 | 39.3 | 18.0 |
| 33.7 to 36.3 | 0.2 | 2.5 | 5.5 | 10.4 | 15.4 | 7.5 |
| 36.3 to 38.9 | 0.2 | 3.4 | 9.5 | 10.9 | 16.8 | 9.2 |
| 38.9 to 41.5 | 0.2 | 3.1 | 9.7 | 17.1 | 29.6 | 12.6 |
| 41.5 to 44.1 | 0.5 | 4.9 | 13.3 | 24.5 | 37.1 | 17.2 |
| 44.1 to 46.7 | 1.5 | 11.7 | 28.3 | 46.2 | 80.2 | 35.4 |
| 46.7 to 49.3 | 0.6 | 5.3 | 13.0 | 23.1 | 37.8 | 16.3 |
| 49.3 to 51.9 | 0.2 | 1.5 | 4.2 | 8.2 | 12.5 | 5.3 |
| 51.9 to 54.4 | 0.3 | 1.3 | 4.5 | 10.0 | 10.5 | 5.2 |
| 54.4 to 57.0 | 1.2 | 6.7 | 18.6 | 34.6 | 45.7 | 19.3 |
| 57.0 to 59.6 | 0.8 | 4.3 | 10.4 | 19.4 | 29.2 | 11.5 |
| 59.6 to 62.2 | 0.8 | 3.7 | 9.7 | 17.9 | 27.5 | 10.6 |
| 62.2 to 64.8 | 0.7 | 2.7 | 5.6 | 11.9 | 19.1 | 7.3 |
| 64.8 to 67.4 | 0.1 | 1.2 | 3.3 | 5.4 | 7.9 | 3.4 |
| 67.4 to 70.0 | 0.1 | 1.6 | 3.7 | 8.1 | 11.1 | 4.7 |
| 70.0 to 72.6 | 0.2 | 2.2 | 6.1 | 9.9 | 12.9 | 6.1 |
| 72.6 to 75.2 | 0.4 | 2.5 | 7.5 | 13.1 | 20.8 | 8.4 |
| 75.2 to 77.8 | 0.2 | 0.9 | 2.5 | 5.0 | 8.6 | 3.1 |
| 77.8 to 80.4 | 0.1 | 0.7 | 1.3 | 3.2 | 3.8 | 1.7 |
| 80.4 to 83.0 | 0.1 | 0.3 | 0.6 | 1.2 | 2.1 | 0.7 |
| 83.0 to 85.6 | 1.1 | 6.6 | 17.8 | 34.7 | 46.7 | 16.3 |
| 85.6 to 88.2 | 0.2 | 1.6 | 4.0 | 8.7 | 12.2 | 4.0 |
| 88.2 to 90.7 | 0.0 | 0.3 | 0.5 | 1.5 | 1.6 | 0.6 |
| 90.7 to 93.3 | 0.2 | 1.0 | 2.1 | 3.4 | 5.0 | 2.0 |
| 93.3 to 95.9 | 0.5 | 1.6 | 3.8 | 8.5 | 10.2 | 4.5 |
| 95.9 to 98.5 | 0.6 | 2.1 | 5.9 | 11.4 | 19.0 | 7.1 |
| 98.5 to 101.1 | 0.5 | 1.8 | 5.3 | 8.7 | 10.8 | 5.1 |
| 101.1 to 103.7 | 0.2 | 1.0 | 2.4 | 4.5 | 6.5 | 2.7 |
| 103.7 to 106.3 | 0.2 | 0.7 | 2.1 | 3.0 | 4.3 | 1.8 |
| 106.3 to 108.9 | 0.1 | 0.3 | 1.1 | 1.5 | 2.6 | 1.0 |
| 108.9 to 111.5 | 0.0 | 0.0 | 0.0 | 0.0 | 0.1 | 0.0 |
| 194.5 to 197.1 | 0.3 | 2.9 | 2.6 | 1.9 | 1.9 | 0.0 |

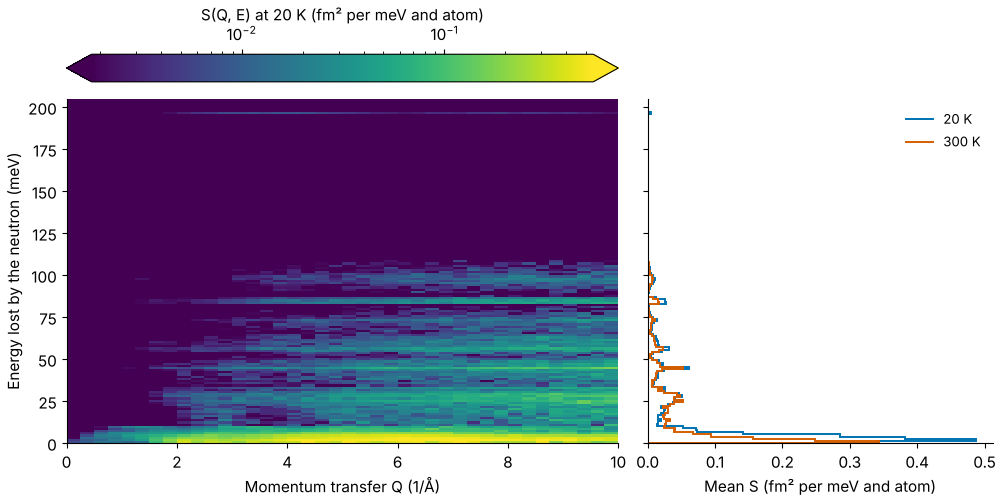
The coherent one-phonon scattering by a powder of S15 at 20 K (left, on a logarithmic scale), and its mean over Q from 2 to 10 1/Å at two temperatures (right). The speckle comes from sampling 100 vectors in each shell of Q.

These are the peaks of the mean spectrum at 20 K. A peak is a bin, 1.30 meV wide, that stands over three combined standard errors above the dip between it and any higher one. The search starts after the first bin that lies wholly above 0.1 THz, and at most the ten highest are listed. The spectrum is highest at 1.9 meV, with S = 0.4874 ±0.0062, but that bin doesn't pass this test, so the table omits it.

| Energy (meV) | THz | S (fm² per meV and atom) | Standard error of S over ten batches of directions |
| --- | --- | --- | --- |
| 20.1 | 4.86 | 0.0259 | ±0.0015 |
| 25.3 | 6.11 | 0.0514 | ±0.0027 |
| 33.1 | 7.99 | 0.0254 | ±0.0022 |
| 44.7 | 10.81 | 0.0616 | ±0.0035 |
| 56.4 | 13.64 | 0.0319 | ±0.0014 |
| 73.2 | 17.71 | 0.0145 | ±0.0006 |
| 83.6 | 20.22 | 0.0279 | ±0.0012 |
| 97.9 | 23.67 | 0.0104 | ±0.0006 |
| 196.4 | 47.49 | 0.0047 | ±0.0001 |

### Limits

As a test, six supercells were drawn from the harmonic phonons' own distribution of displacements, with zero-point motion. This is the rms force that the harmonic constants miss in them, as a share of the whole, at the first of 100, 300 and 600 K where it passes 40%. The test's supercell is smaller than the phonons', and has harmonic constants of its own. A large share need not shift an element's mean frequency much.

| T (K) | All atoms of S15 | O | Ti | Xe |
| --- | --- | --- | --- | --- |
| 100 | 97% | 101% | 18% | 60% |

The bars cover the sampling alone. Incoherent scattering, absorption, scattering by several phonons and the modes' widths are left out, as is which Q and E an instrument can reach. For these phonons DFT's structure of S15 was relaxed afresh in the learned potential, which changed it by 1.6% in volume and up to 0.49 Å in an atom's place. The phonons are those of the result, which can differ from the search's structure too. With the force constants interpolated between the supercell's own wave vectors, S15 has imaginary modes down to 0.89i THz, which are left out of any sum that meets them. At q = (0, 0, 1/2) in the conventional cell's reciprocal axes, interpolation gives 0.89i THz, and a supercell that holds that wave vector gives 0.03 THz. So that mode is an artefact of the interpolation. False softness tends to overstate the atoms' thermal motion, and makes other values that hang on the lowest modes less sure. In S15 97% of the rms force at 100 K isn't harmonic, so its values at that temperature and above are rough. No separate long-range electric term is added to the phonons, so the splitting of longitudinal from transverse optical modes is missing at Γ and rough near it. The potential has no spins, and magnetic scattering is left out.

## Powder patterns and thermal motion of polymorph S15

DFT here is VASP in r²SCAN+rVV10.

The phonons here are calculated in the learned interatomic potential that was used for the structure search.

A powder pattern is how a laboratory would recognise the phase. The lines' places follow from the cell by Bragg's law, λ = 2d sin θ, and their strengths from the structure factor F = Σ f·exp(−2π² g·U·g)·exp(2πi g·r), summed over the atoms. Here g is the reciprocal vector of length 1/d, r an atom's place, U its tensor of mean square displacements, and f its scattering strength. For X-rays f starts at the atomic number and falls with sin θ/λ, and for neutrons it's a fixed length, which doesn't grow with the atomic number. Both come from standard tables for neutral, natural atoms. The wavelength is set to λ = 1.5406 Å (copper Kα₁) throughout.

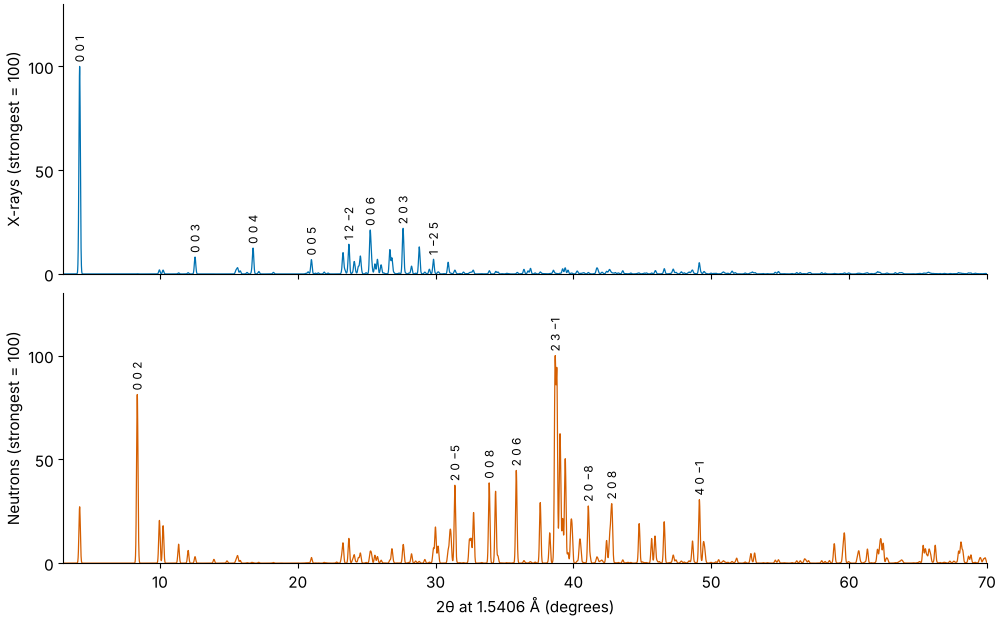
The calculated powder pattern of S15, for X-rays (top) and neutrons (bottom). Lines are given a full width of 0.12°, and some strong peaks are labelled, in the conventional cell of S15, by the reflection that adds the most at their top.

### Polymorph S15

DFT's static cell, in P1, has a = 7.418, b = 8.965 and c = 21.386 Å, with α = 98.3°, β = 92.4° and γ = 90.0°. No thermal expansion could be calculated for it, so that cell is used, and a warm sample's lines would shift.

#### Thermal motion

An atom of mass m has U = Σ E·e·e*/(m·ω²), averaged over the mesh's wave vectors and summed over the branches, where E is a mode's energy with its zero-point part and e the atom's part of its eigenvector. These come from the learned potential's harmonic phonons, on a mesh of 10×8×4. A finite mesh misses a little of the longest waves' motion. At 300 K the distinct sites have the following, in Å², with B = 8π²U for the mean.

| Element and Wyckoff letter | x | y | z | Least U | Middle | Greatest | Mean U | B |
| --- | --- | --- | --- | --- | --- | --- | --- | --- |
| O a | 0.4827 | 0.2144 | 0.0020 | 0.2398 | 0.2670 | 1.5280 | 0.6782 | 53.55 |
| O a | 0.1233 | 0.1690 | 0.6038 | 0.0060 | 0.0143 | 0.0146 | 0.0116 | 0.92 |
| O a | 0.6078 | 0.1259 | 0.4795 | 0.0044 | 0.0065 | 0.0161 | 0.0090 | 0.71 |
| O a | 0.8635 | 0.9757 | 0.5268 | 0.0044 | 0.0065 | 0.0162 | 0.0090 | 0.71 |
| O a | 0.7365 | 0.0268 | 0.8969 | 0.3256 | 0.5787 | 0.7311 | 0.5452 | 43.04 |
| O a | 0.8490 | 0.9327 | 0.4024 | 0.0060 | 0.0143 | 0.0146 | 0.0116 | 0.92 |
| O a | 0.7059 | 0.2381 | 0.1259 | 0.2119 | 0.3151 | 0.6988 | 0.4086 | 32.26 |
| O a | 0.1204 | 0.5023 | 0.6039 | 0.0060 | 0.0142 | 0.0145 | 0.0116 | 0.91 |
| O a | 0.6079 | 0.4597 | 0.4794 | 0.0044 | 0.0065 | 0.0162 | 0.0090 | 0.71 |
| O a | 0.8634 | 0.3086 | 0.5266 | 0.0044 | 0.0065 | 0.0162 | 0.0090 | 0.71 |
| O a | 0.4925 | 0.3496 | 0.0037 | 0.2424 | 0.3090 | 0.8992 | 0.4835 | 38.18 |
| O a | 0.8474 | 0.2660 | 0.4022 | 0.0060 | 0.0143 | 0.0146 | 0.0116 | 0.92 |
| O a | 0.7170 | 0.1528 | 0.8840 | 0.2116 | 0.3177 | 0.6739 | 0.4010 | 31.67 |
| O a | 0.1232 | 0.8357 | 0.6039 | 0.0060 | 0.0142 | 0.0145 | 0.0116 | 0.91 |
| O a | 0.6078 | 0.7924 | 0.4793 | 0.0044 | 0.0065 | 0.0162 | 0.0090 | 0.71 |
| O a | 0.8635 | 0.6426 | 0.5266 | 0.0044 | 0.0065 | 0.0161 | 0.0090 | 0.71 |
| O a | 0.7615 | 0.1155 | 0.1043 | 0.3331 | 0.5589 | 0.6913 | 0.5278 | 41.67 |
| O a | 0.8502 | 0.5994 | 0.4022 | 0.0060 | 0.0142 | 0.0145 | 0.0116 | 0.91 |
| O a | 0.9324 | 0.3268 | 0.0107 | 0.2422 | 0.3083 | 0.8629 | 0.4711 | 37.20 |
| O a | 0.6221 | 0.1690 | 0.6039 | 0.0060 | 0.0143 | 0.0145 | 0.0116 | 0.92 |
| O a | 0.1079 | 0.1262 | 0.4793 | 0.0044 | 0.0065 | 0.0163 | 0.0091 | 0.71 |
| O a | 0.3634 | 0.9757 | 0.5266 | 0.0044 | 0.0065 | 0.0162 | 0.0090 | 0.71 |
| O a | 0.2678 | 0.3151 | 0.8783 | 0.1931 | 0.3142 | 0.8491 | 0.4521 | 35.70 |
| O a | 0.3487 | 0.9327 | 0.4023 | 0.0060 | 0.0142 | 0.0146 | 0.0116 | 0.92 |
| O a | 0.2383 | 0.5406 | 0.1079 | 0.3003 | 0.5994 | 0.6545 | 0.5181 | 40.90 |
| O a | 0.6248 | 0.5023 | 0.6039 | 0.0060 | 0.0143 | 0.0146 | 0.0116 | 0.92 |
| O a | 0.1077 | 0.4590 | 0.4794 | 0.0044 | 0.0065 | 0.0162 | 0.0090 | 0.71 |
| O a | 0.3635 | 0.3094 | 0.5268 | 0.0044 | 0.0065 | 0.0162 | 0.0090 | 0.71 |
| O a | 0.0398 | 0.2294 | 0.9937 | 0.2341 | 0.2675 | 1.4556 | 0.6524 | 51.51 |
| O a | 0.3498 | 0.2661 | 0.4022 | 0.0060 | 0.0142 | 0.0145 | 0.0116 | 0.91 |
| O a | 0.2112 | 0.4370 | 0.9003 | 0.3068 | 0.5232 | 0.6212 | 0.4838 | 38.20 |
| O a | 0.6219 | 0.8356 | 0.6037 | 0.0060 | 0.0143 | 0.0146 | 0.0116 | 0.92 |
| O a | 0.1079 | 0.7929 | 0.4796 | 0.0044 | 0.0065 | 0.0162 | 0.0090 | 0.71 |
| O a | 0.3634 | 0.6420 | 0.5268 | 0.0044 | 0.0065 | 0.0163 | 0.0091 | 0.72 |
| O a | 0.2460 | 0.4117 | 0.1183 | 0.1939 | 0.3162 | 0.8852 | 0.4651 | 36.72 |
| O a | 0.3470 | 0.5995 | 0.4024 | 0.0060 | 0.0143 | 0.0146 | 0.0116 | 0.92 |
| Ti a | 0.8544 | 0.1162 | 0.4508 | 0.0048 | 0.0052 | 0.0139 | 0.0080 | 0.63 |
| Ti a | 0.1170 | 0.9855 | 0.5553 | 0.0048 | 0.0052 | 0.0139 | 0.0080 | 0.63 |
| Ti a | 0.8545 | 0.4494 | 0.4507 | 0.0048 | 0.0052 | 0.0139 | 0.0080 | 0.63 |
| Ti a | 0.1167 | 0.3189 | 0.5553 | 0.0048 | 0.0052 | 0.0139 | 0.0080 | 0.63 |
| Ti a | 0.8547 | 0.7827 | 0.4508 | 0.0048 | 0.0052 | 0.0139 | 0.0080 | 0.63 |
| Ti a | 0.1167 | 0.6523 | 0.5554 | 0.0048 | 0.0052 | 0.0139 | 0.0080 | 0.63 |
| Ti a | 0.3546 | 0.1161 | 0.4508 | 0.0048 | 0.0052 | 0.0139 | 0.0080 | 0.63 |
| Ti a | 0.6167 | 0.9856 | 0.5553 | 0.0048 | 0.0052 | 0.0139 | 0.0080 | 0.63 |
| Ti a | 0.3544 | 0.4494 | 0.4509 | 0.0048 | 0.0052 | 0.0139 | 0.0080 | 0.63 |
| Ti a | 0.6170 | 0.3189 | 0.5553 | 0.0048 | 0.0052 | 0.0139 | 0.0080 | 0.63 |
| Ti a | 0.3543 | 0.7829 | 0.4509 | 0.0048 | 0.0052 | 0.0139 | 0.0080 | 0.63 |
| Ti a | 0.6170 | 0.6521 | 0.5553 | 0.0048 | 0.0052 | 0.0140 | 0.0080 | 0.63 |
| Xe a | 0.5773 | 0.5019 | 0.2621 | 0.0728 | 0.0838 | 0.1954 | 0.1174 | 9.27 |
| Xe a | 0.3853 | 0.5477 | 0.7458 | 0.0700 | 0.0851 | 0.1633 | 0.1061 | 8.38 |
| Xe a | 0.7327 | 0.6875 | 0.1033 | 0.0940 | 0.2222 | 0.2373 | 0.1845 | 14.57 |
| Xe a | 0.8912 | 0.3019 | 0.7444 | 0.0728 | 0.0834 | 0.1949 | 0.1170 | 9.24 |
| Xe a | 0.5876 | 0.0174 | 0.2661 | 0.0719 | 0.0875 | 0.1363 | 0.0986 | 7.78 |
| Xe a | 0.3942 | 0.0465 | 0.7388 | 0.0723 | 0.0795 | 0.1862 | 0.1127 | 8.90 |
| Xe a | 0.0867 | 0.7536 | 0.2655 | 0.0702 | 0.0850 | 0.1676 | 0.1076 | 8.50 |
| Xe a | 0.7398 | 0.5993 | 0.9073 | 0.0943 | 0.2204 | 0.2366 | 0.1838 | 14.51 |
| Xe a | 0.2406 | 0.9635 | 0.1015 | 0.1014 | 0.2245 | 0.2258 | 0.1839 | 14.52 |
| Xe a | 0.8845 | 0.7920 | 0.7430 | 0.0724 | 0.0876 | 0.1382 | 0.0994 | 7.85 |
| Xe a | 0.0777 | 0.2671 | 0.2594 | 0.0722 | 0.0799 | 0.1849 | 0.1123 | 8.87 |
| Xe a | 0.2471 | 0.8766 | 0.9045 | 0.1016 | 0.2235 | 0.2281 | 0.1844 | 14.56 |

| T (K) | Mean U of O | Mean U of Ti | Mean U of Xe |
| --- | --- | --- | --- |
| 0 | 0.0108 | 0.0016 | 0.0056 |
| 100 | 0.0602 | 0.0032 | 0.0449 |
| 200 | 0.1179 | 0.0055 | 0.0894 |
| 300 | 0.1760 | 0.0080 | 0.1340 |
| 400 | 0.2342 | 0.0105 | 0.1786 |
| 600 | 0.3508 | 0.0155 | 0.2678 |
| 900 | 0.5258 | 0.0232 | 0.4016 |

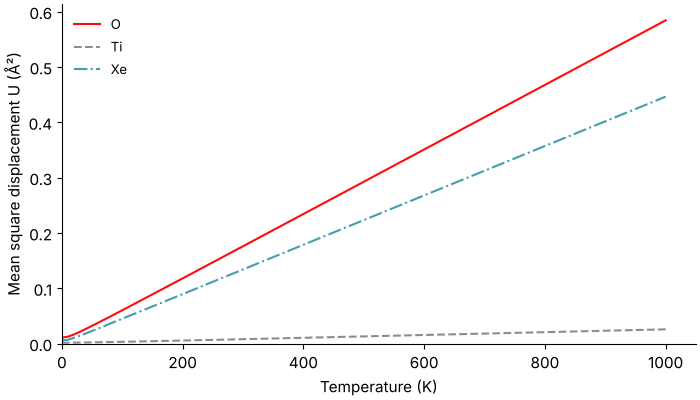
The harmonic mean square displacement along one direction in S15, averaged over directions and over each element's atoms. What remains at 0 K is zero-point motion.

#### The strongest X-ray line, worked through

For 0 0 1, d = 21.1424 Å, so 2θ = 4.18° and sin θ/λ = 0.0236 per Å. Each element's sum is over its atoms in the calculated cell of 60, and holds their phases and thermal factors.

| Element | f (electrons) | Sum, real part | Imaginary part |
| --- | --- | --- | --- |
| O | 7.95 | −11.603 | −0.277 |
| Ti | 21.80 | −11.350 | −0.219 |
| Xe | 53.75 | 2.739 | 0.075 |

Adding f times each sum gives |F| = 192.5 electrons. The line's strength is |F|² times the number of equivalent reflections, 2, times the Lorentz and polarisation factor (1 + cos²2θ)/(sin²θ·cos θ) = 1503.7. Neutrons have the same form without the factor 1 + cos²2θ.

#### Lines

From 2θ = 3.1° to 70°, 162 distinct reflections reach 1% of the strongest for X-rays or for neutrons. These are the 150 strongest. Reflections that overlap are listed apart.

| h k l | d (Å) | 2θ (°) | Equivalents | X-ray F (electrons) | X-ray strength (strongest = 100) | Neutron F (fm) | Neutron strength (strongest = 100) |
| --- | --- | --- | --- | --- | --- | --- | --- |
| 0 0 1 | 21.1424 | 4.18 | 2 | 192.5 | 100.0 | 14.8 | 33.4 |
| 0 0 2 | 10.5712 | 8.36 | 2 | 11.8 | 0.1 | 51.3 | 100.0 |
| 0 1 0 | 8.8704 | 9.96 | 2 | 64.3 | 1.9 | 30.8 | 25.3 |
| 0 1 −1 | 8.6380 | 10.23 | 2 | 64.5 | 1.9 | 29.6 | 22.2 |
| 0 1 1 | 7.7872 | 11.35 | 2 | 39.0 | 0.5 | 23.3 | 11.2 |
| 0 1 −2 | 7.3385 | 12.05 | 2 | 42.9 | 0.6 | 20.2 | 7.5 |
| 0 0 3 | 7.0475 | 12.55 | 2 | 166.2 | 8.1 | 15.0 | 3.8 |
| 0 1 2 | 6.3569 | 13.92 | 2 | 8.9 | 0.0 | 12.7 | 2.2 |
| 0 1 −3 | 5.9538 | 14.87 | 2 | 10.2 | 0.0 | 10.5 | 1.3 |
| 1 −1 0 | 5.7056 | 15.52 | 2 | 93.2 | 1.7 | 11.8 | 1.6 |
| 1 1 0 | 5.6699 | 15.62 | 2 | 91.1 | 1.6 | 15.3 | 2.6 |
| 1 1 −1 | 5.6552 | 15.66 | 2 | 91.6 | 1.6 | 14.2 | 2.2 |
| 1 −1 1 | 5.5953 | 15.83 | 2 | 89.8 | 1.5 | 12.2 | 1.6 |
| 0 0 4 | 5.2856 | 16.76 | 2 | 265.4 | 11.5 | 1.6 | 0.0 |
| 0 0 5 | 4.2285 | 20.99 | 2 | 259.1 | 6.9 | 22.3 | 3.1 |
| 1 2 −1 | 3.8335 | 23.18 | 2 | 65.9 | 0.4 | 25.0 | 3.2 |
| 1 −2 0 | 3.8166 | 23.29 | 2 | 344.7 | 9.9 | 47.7 | 11.5 |
| 1 2 0 | 3.7952 | 23.42 | 2 | 151.5 | 1.9 | 1.1 | 0.0 |
| 1 2 −2 | 3.7493 | 23.71 | 2 | 421.1 | 14.2 | 54.9 | 14.7 |
| 2 0 0 | 3.7060 | 23.99 | 2 | 61.2 | 0.3 | 19.6 | 1.8 |
| −1 2 1 | 3.6899 | 24.10 | 2 | 273.8 | 5.8 | 31.9 | 4.8 |
| 1 2 1 | 3.6446 | 24.40 | 2 | 195.9 | 2.9 | 25.7 | 3.0 |
| 2 0 1 | 3.6248 | 24.54 | 2 | 320.6 | 7.6 | 34.0 | 5.3 |
| 0 0 6 | 3.5237 | 25.25 | 2 | 530.9 | 19.7 | 35.6 | 5.5 |
| 1 −2 3 | 3.5112 | 25.35 | 2 | 301.7 | 6.3 | 34.3 | 5.0 |
| −1 2 2 | 3.4770 | 25.60 | 2 | 266.8 | 4.8 | 33.4 | 4.7 |
| 2 0 2 | 3.4528 | 25.78 | 2 | 312.7 | 6.6 | 27.3 | 3.1 |
| 1 2 2 | 3.4176 | 26.05 | 2 | 231.9 | 3.5 | 19.4 | 1.5 |
| 2 0 −3 | 3.3378 | 26.69 | 2 | 431.1 | 11.6 | 21.0 | 1.7 |
| 1 2 −4 | 3.3196 | 26.83 | 2 | 347.9 | 7.4 | 46.2 | 8.2 |
| 2 0 3 | 3.2253 | 27.63 | 2 | 570.4 | 18.8 | 42.8 | 6.6 |
| −1 2 3 | 3.2198 | 27.68 | 2 | 284.1 | 4.7 | 39.8 | 5.7 |
| 1 2 3 | 3.1557 | 28.26 | 2 | 261.2 | 3.8 | 39.5 | 5.4 |
| 0 1 6 | 3.1233 | 28.56 | 2 | 82.8 | 0.4 | 19.2 | 1.3 |
| 2 0 −4 | 3.0955 | 28.82 | 2 | 496.0 | 13.0 | 16.9 | 1.0 |
| 1 2 −5 | 3.0534 | 29.22 | 2 | 130.2 | 0.9 | 25.6 | 2.1 |
| 0 0 7 | 3.0203 | 29.55 | 2 | 213.1 | 2.3 | 14.2 | 0.6 |
| 0 1 −7 | 2.9945 | 29.81 | 2 | 67.6 | 0.2 | 19.9 | 1.2 |
| 1 −2 5 | 2.9909 | 29.85 | 2 | 362.0 | 6.4 | 48.6 | 7.4 |
| 2 0 4 | 2.9768 | 29.99 | 2 | 44.9 | 0.1 | 81.6 | 20.7 |
| 0 3 −2 | 2.9609 | 30.16 | 2 | 110.7 | 0.6 | 39.2 | 4.7 |
| 0 3 0 | 2.9568 | 30.20 | 2 | 66.0 | 0.2 | 44.6 | 6.1 |
| 1 2 4 | 2.8904 | 30.91 | 2 | 351.6 | 5.6 | 48.7 | 7.0 |
| 0 3 −3 | 2.8793 | 31.03 | 2 | 78.6 | 0.3 | 69.5 | 14.1 |
| 0 3 1 | 2.8718 | 31.12 | 2 | 82.4 | 0.3 | 69.6 | 14.1 |
| 2 0 −5 | 2.8463 | 31.40 | 2 | 197.0 | 1.7 | 127.0 | 46.0 |
| 0 3 −4 | 2.7561 | 32.46 | 2 | 111.3 | 0.5 | 70.4 | 13.3 |
| 0 3 2 | 2.7462 | 32.58 | 2 | 123.2 | 0.6 | 70.8 | 13.3 |
| 1 −2 6 | 2.7334 | 32.74 | 2 | 208.2 | 1.7 | 28.3 | 2.1 |
| 2 0 5 | 2.7313 | 32.76 | 2 | 25.5 | 0.0 | 103.1 | 28.0 |
| 0 0 8 | 2.6428 | 33.89 | 2 | 180.7 | 1.2 | 137.5 | 46.8 |
| 2 0 −6 | 2.6084 | 34.35 | 2 | 6.5 | 0.0 | 125.8 | 38.2 |
| 0 3 −5 | 2.6069 | 34.37 | 2 | 182.8 | 1.2 | 43.9 | 4.7 |
| 0 3 3 | 2.5957 | 34.53 | 2 | 161.3 | 0.9 | 41.6 | 4.1 |
| 2 0 6 | 2.5022 | 35.86 | 2 | 42.1 | 0.1 | 156.6 | 54.7 |
| −1 2 6 | 2.4653 | 36.41 | 2 | 259.1 | 2.1 | 26.0 | 1.5 |
| 0 3 −6 | 2.4462 | 36.71 | 2 | 216.5 | 1.5 | 4.6 | 0.0 |
| 0 3 4 | 2.4346 | 36.89 | 2 | 287.7 | 2.6 | 15.1 | 0.5 |
| 2 0 −7 | 2.3905 | 37.60 | 2 | 179.9 | 1.0 | 132.5 | 35.9 |
| 0 0 9 | 2.3492 | 38.28 | 2 | 78.7 | 0.2 | 95.2 | 17.9 |
| 1 2 −8 | 2.3335 | 38.55 | 2 | 248.3 | 1.7 | 22.7 | 1.0 |
| 2 −3 1 | 2.3269 | 38.66 | 2 | 87.5 | 0.2 | 174.7 | 59.3 |
| 2 3 −1 | 2.3256 | 38.69 | 2 | 65.4 | 0.1 | 176.7 | 60.6 |
| 2 3 −2 | 2.3192 | 38.80 | 2 | 75.9 | 0.2 | 168.8 | 55.0 |
| 2 −3 0 | 2.3185 | 38.81 | 2 | 48.1 | 0.1 | 168.1 | 54.6 |
| 2 −3 2 | 2.3073 | 39.00 | 2 | 70.8 | 0.1 | 155.7 | 46.4 |
| 2 3 0 | 2.3041 | 39.06 | 2 | 95.3 | 0.2 | 150.0 | 42.9 |
| 2 0 7 | 2.2950 | 39.22 | 2 | 299.2 | 2.4 | 117.3 | 26.0 |
| 2 3 −3 | 2.2857 | 39.39 | 2 | 71.0 | 0.1 | 129.8 | 31.7 |
| 0 3 −7 | 2.2847 | 39.41 | 2 | 309.7 | 2.6 | 59.6 | 6.7 |
| −2 3 1 | 2.2831 | 39.44 | 2 | 83.8 | 0.2 | 124.7 | 29.2 |
| 0 3 5 | 2.2735 | 39.61 | 2 | 255.8 | 1.7 | 57.5 | 6.2 |
| 2 −3 3 | 2.2620 | 39.82 | 2 | 95.5 | 0.2 | 104.6 | 20.2 |
| 2 3 1 | 2.2571 | 39.91 | 2 | 86.5 | 0.2 | 99.1 | 18.0 |
| 2 3 −4 | 2.2284 | 40.45 | 2 | 81.3 | 0.2 | 75.5 | 10.2 |
| −2 3 2 | 2.2243 | 40.52 | 2 | 87.1 | 0.2 | 70.9 | 9.0 |
| 2 0 −8 | 2.1953 | 41.08 | 2 | 141.1 | 0.5 | 130.3 | 29.6 |
| 2 −3 4 | 2.1951 | 41.09 | 2 | 80.0 | 0.2 | 47.9 | 4.0 |
| 2 3 2 | 2.1890 | 41.21 | 2 | 61.3 | 0.1 | 48.4 | 4.1 |
| 3 2 −1 | 2.1648 | 41.69 | 2 | 278.1 | 1.8 | 37.4 | 2.4 |
| 3 −2 1 | 2.1605 | 41.78 | 2 | 247.7 | 1.4 | 31.9 | 1.7 |
| 0 3 −8 | 2.1296 | 42.41 | 2 | 225.5 | 1.2 | 90.0 | 13.3 |
| 0 3 6 | 2.1190 | 42.63 | 2 | 219.9 | 1.1 | 91.4 | 13.6 |
| 0 0 10 | 2.1142 | 42.73 | 2 | 177.2 | 0.7 | 110.1 | 19.7 |
| 2 0 8 | 2.1106 | 42.81 | 2 | 24.1 | 0.0 | 126.3 | 25.9 |
| −1 2 8 | 2.0748 | 43.59 | 2 | 259.6 | 1.4 | 34.5 | 1.9 |
| 2 0 −9 | 2.0225 | 44.77 | 2 | 112.9 | 0.3 | 123.5 | 22.9 |
| 0 3 −9 | 1.9846 | 45.68 | 2 | 159.7 | 0.5 | 100.3 | 14.6 |
| 0 3 7 | 1.9748 | 45.92 | 2 | 169.5 | 0.5 | 101.7 | 14.8 |
| 1 2 −10 | 1.9728 | 45.97 | 2 | 248.0 | 1.2 | 35.5 | 1.8 |
| 2 0 9 | 1.9478 | 46.59 | 2 | 319.8 | 1.9 | 130.5 | 23.8 |
| 0 0 11 | 1.9220 | 47.25 | 2 | 318.1 | 1.8 | 51.2 | 3.6 |
| 1 2 9 | 1.8791 | 48.40 | 2 | 229.2 | 0.9 | 31.9 | 1.3 |
| 2 0 −10 | 1.8702 | 48.65 | 2 | 299.7 | 1.5 | 97.7 | 12.4 |
| 4 0 0 | 1.8530 | 49.13 | 2 | 365.8 | 2.2 | 101.4 | 13.1 |
| 4 0 −1 | 1.8526 | 49.14 | 2 | 430.0 | 3.0 | 111.0 | 15.8 |
| 0 3 −10 | 1.8513 | 49.17 | 2 | 118.4 | 0.2 | 93.7 | 11.2 |
| 0 3 8 | 1.8423 | 49.43 | 2 | 107.2 | 0.2 | 90.2 | 10.3 |
| 4 0 1 | 1.8393 | 49.52 | 2 | 145.4 | 0.3 | 59.4 | 4.5 |
| 4 0 −2 | 1.8382 | 49.55 | 2 | 82.6 | 0.1 | 49.2 | 3.0 |
| 2 0 10 | 1.8044 | 50.54 | 2 | 54.6 | 0.0 | 40.8 | 2.0 |
| 1 −2 11 | 1.7926 | 50.90 | 2 | 238.8 | 0.9 | 32.6 | 1.3 |
| 0 0 12 | 1.7619 | 51.85 | 2 | 62.6 | 0.1 | 49.5 | 2.9 |
| 0 3 −11 | 1.7300 | 52.88 | 2 | 46.4 | 0.0 | 67.1 | 5.1 |
| 0 3 9 | 1.7219 | 53.15 | 2 | 75.1 | 0.1 | 70.6 | 5.6 |
| 2 −3 10 | 1.6351 | 56.21 | 2 | 229.4 | 0.6 | 36.4 | 1.4 |
| 0 3 −12 | 1.6202 | 56.77 | 2 | 52.3 | 0.0 | 46.3 | 2.2 |
| 2 0 −12 | 1.6175 | 56.88 | 2 | 26.4 | 0.0 | 38.7 | 1.5 |
| 0 3 10 | 1.6129 | 57.06 | 2 | 74.4 | 0.1 | 37.4 | 1.4 |
| 2 3 −11 | 1.5883 | 58.02 | 2 | 219.7 | 0.5 | 36.5 | 1.3 |
| 4 −3 2 | 1.5670 | 58.89 | 2 | 46.5 | 0.0 | 53.8 | 2.8 |
| 2 0 12 | 1.5661 | 58.92 | 2 | 21.5 | 0.0 | 37.9 | 1.4 |
| 4 3 −3 | 1.5659 | 58.93 | 2 | 60.9 | 0.0 | 53.2 | 2.7 |
| 4 3 0 | 1.5656 | 58.94 | 2 | 64.0 | 0.0 | 53.6 | 2.7 |
| −4 3 1 | 1.5655 | 58.95 | 2 | 52.1 | 0.0 | 56.2 | 3.0 |
| 4 0 7 | 1.5510 | 59.56 | 2 | 66.5 | 0.0 | 63.8 | 3.8 |
| 4 −3 3 | 1.5506 | 59.57 | 2 | 89.2 | 0.1 | 66.7 | 4.2 |
| 4 3 −4 | 1.5491 | 59.64 | 2 | 78.3 | 0.1 | 68.0 | 4.3 |
| 4 3 1 | 1.5487 | 59.66 | 2 | 75.2 | 0.1 | 68.5 | 4.4 |
| −4 3 2 | 1.5481 | 59.68 | 2 | 75.2 | 0.1 | 68.8 | 4.4 |
| 4 0 −8 | 1.5478 | 59.69 | 2 | 49.1 | 0.0 | 67.7 | 4.3 |
| 4 −3 4 | 1.5267 | 60.60 | 2 | 110.0 | 0.1 | 55.6 | 2.8 |
| 4 3 −5 | 1.5248 | 60.69 | 2 | 106.1 | 0.1 | 55.4 | 2.8 |
| 4 3 2 | 1.5243 | 60.71 | 2 | 103.9 | 0.1 | 55.1 | 2.8 |
| −4 3 3 | 1.5233 | 60.75 | 2 | 122.7 | 0.2 | 51.4 | 2.4 |
| 0 0 14 | 1.5102 | 61.34 | 2 | 197.6 | 0.4 | 94.6 | 8.0 |
| 0 6 −2 | 1.4941 | 62.07 | 2 | 229.9 | 0.5 | 92.6 | 7.6 |
| 0 6 −3 | 1.4909 | 62.22 | 2 | 206.6 | 0.4 | 82.2 | 5.9 |
| 0 6 −1 | 1.4899 | 62.27 | 2 | 200.3 | 0.4 | 79.0 | 5.5 |
| 4 0 8 | 1.4884 | 62.33 | 2 | 38.8 | 0.0 | 110.9 | 10.8 |
| 4 0 −9 | 1.4852 | 62.48 | 2 | 59.2 | 0.0 | 115.5 | 11.7 |
| 0 6 −4 | 1.4804 | 62.71 | 2 | 171.8 | 0.3 | 54.5 | 2.6 |
| 0 6 0 | 1.4784 | 62.80 | 2 | 155.6 | 0.2 | 48.2 | 2.0 |
| 4 0 9 | 1.4263 | 65.38 | 2 | 88.7 | 0.1 | 107.2 | 9.4 |
| 4 0 −10 | 1.4232 | 65.54 | 2 | 141.4 | 0.2 | 99.1 | 8.0 |
| 4 −3 7 | 1.4208 | 65.66 | 2 | 179.8 | 0.3 | 70.1 | 4.0 |
| 4 3 −8 | 1.4184 | 65.79 | 2 | 184.3 | 0.3 | 72.6 | 4.3 |
| 4 3 5 | 1.4175 | 65.83 | 2 | 179.3 | 0.3 | 72.4 | 4.2 |
| −4 3 6 | 1.4158 | 65.92 | 2 | 176.0 | 0.3 | 73.8 | 4.4 |
| 0 0 15 | 1.4095 | 66.26 | 2 | 84.3 | 0.1 | 113.7 | 10.4 |
| 4 −3 8 | 1.3783 | 67.96 | 2 | 152.2 | 0.2 | 93.7 | 6.8 |
| 4 3 −9 | 1.3757 | 68.10 | 2 | 142.6 | 0.2 | 93.4 | 6.7 |
| 4 3 6 | 1.3749 | 68.15 | 2 | 133.3 | 0.1 | 92.3 | 6.6 |
| −4 3 7 | 1.3730 | 68.26 | 2 | 134.0 | 0.1 | 93.2 | 6.7 |
| 4 0 10 | 1.3657 | 68.67 | 2 | 229.0 | 0.4 | 72.6 | 4.0 |
| 4 0 −11 | 1.3626 | 68.85 | 2 | 183.7 | 0.3 | 77.8 | 4.6 |
| 2 3 −14 | 1.3520 | 69.47 | 2 | 53.4 | 0.0 | 48.9 | 1.8 |
| 0 3 −15 | 1.3506 | 69.55 | 2 | 90.5 | 0.1 | 57.8 | 2.5 |
| −2 3 12 | 1.3471 | 69.75 | 2 | 54.6 | 0.0 | 50.7 | 1.9 |
| 0 3 13 | 1.3451 | 69.87 | 2 | 97.1 | 0.1 | 58.3 | 2.5 |

### Limits

As a test, six supercells were drawn from the harmonic phonons' own distribution of displacements, with zero-point motion. This is the rms force that the harmonic constants miss in them, as a share of the whole, at the first of 100, 300 and 600 K where it passes 40%. The test's supercell is smaller than the phonons', and has harmonic constants of its own. A large share need not shift an element's mean frequency much.

| T (K) | All atoms of S15 | O | Ti | Xe |
| --- | --- | --- | --- | --- |
| 100 | 97% | 101% | 18% | 60% |

Texture, absorption, anomalous scattering and diffuse scattering are left out. The peaks' angles have no error bar, since the learned potential's relaxed structure is too far from DFT's for their lines to be compared. No thermal expansion could be calculated for S15, so its cell is the static one, and a warm sample's lines would shift. The neutron pattern is the nuclei's alone, with no magnetic lines. For these phonons DFT's structure of S15 was relaxed afresh in the learned potential, which changed it by 1.6% in volume and up to 0.49 Å in an atom's place. Only the thermal motion and expansion come from the result, which can differ from the search's structure too. With the force constants interpolated between the supercell's own wave vectors, S15 has imaginary modes down to 0.89i THz, which are left out of any sum that meets them. At q = (0, 0, 1/2) in the conventional cell's reciprocal axes, interpolation gives 0.89i THz, and a supercell that holds that wave vector gives 0.03 THz. So that mode is an artefact of the interpolation. False softness tends to overstate the atoms' thermal motion, and makes other values that hang on the lowest modes less sure. In S15 97% of the rms force at 100 K isn't harmonic, so its values at that temperature and above are rough. No separate long-range electric term is added to the phonons, so the splitting of longitudinal from transverse optical modes is missing at Γ and rough near it.

## Local structure and the atoms' vibrations of polymorph S15

The phonons here are calculated in the learned interatomic potential that was used for the structure search.

Total scattering and X-ray absorption fine structure see distances between atoms, blurred by vibration. Neighbours tend to move together, so the blur is less than their separate motions would give. For two atoms joined by the unit vector d, the mean square relative displacement is σ² = d·U₁·d + d·U₂·d − 2⟨(d·u₁)(d·u₂)⟩, where U is an atom's own mean square displacement and the last term is summed over all the phonons with their phases.

### Polymorph S15

The phonons are the learned potential's, from a supercell of 1920 atoms and a mesh of 10×8×4 wave vectors. Distances are those of its static structure, with no thermal expansion.

#### Near contacts

Each row is a set of contacts that symmetry makes equal, in the first shell of its two elements. Two elements are listed if their shortest distance is within 1.25 times the larger of their nearest-neighbour distances. A shell ends at the widest gap in their distances that begins within 1.35 times the shortest. σ² is in Å². The last column is the share of the two atoms' separate motion at 300 K that their moving together removes.

| Pair | Length (Å) | In the primitive cell | σ² at 20 K | σ² at 100 K | σ² at 200 K | σ² at 300 K | σ² at 450 K | σ² at 600 K | Correlation |
| --- | --- | --- | --- | --- | --- | --- | --- | --- | --- |
| O–O | 1.207 | 1 | 0.0013 | 0.0013 | 0.0013 | 0.0013 | 0.0013 | 0.0014 | 100% |
| O–O | 1.207 | 1 | 0.0013 | 0.0013 | 0.0013 | 0.0013 | 0.0013 | 0.0014 | 100% |
| O–O | 1.207 | 1 | 0.0013 | 0.0013 | 0.0013 | 0.0013 | 0.0013 | 0.0014 | 100% |
| O–O | 1.207 | 1 | 0.0013 | 0.0013 | 0.0013 | 0.0013 | 0.0013 | 0.0014 | 100% |
| O–O | 1.207 | 1 | 0.0013 | 0.0013 | 0.0013 | 0.0013 | 0.0013 | 0.0014 | 100% |
| O–O | 1.207 | 1 | 0.0013 | 0.0013 | 0.0013 | 0.0013 | 0.0013 | 0.0014 | 100% |
| Ti–O | 1.814 | 1 | 0.0023 | 0.0024 | 0.0025 | 0.0028 | 0.0035 | 0.0043 | 84% |
| Ti–O | 1.814 | 1 | 0.0023 | 0.0024 | 0.0025 | 0.0028 | 0.0035 | 0.0043 | 84% |
| Ti–O | 1.814 | 1 | 0.0023 | 0.0024 | 0.0025 | 0.0028 | 0.0035 | 0.0043 | 84% |
| Ti–O | 1.814 | 1 | 0.0023 | 0.0024 | 0.0025 | 0.0028 | 0.0035 | 0.0043 | 84% |
| Ti–O | 1.814 | 1 | 0.0023 | 0.0024 | 0.0025 | 0.0028 | 0.0035 | 0.0043 | 84% |
| Ti–O | 1.814 | 1 | 0.0023 | 0.0024 | 0.0025 | 0.0028 | 0.0035 | 0.0043 | 84% |
| Ti–O | 1.814 | 1 | 0.0023 | 0.0024 | 0.0025 | 0.0028 | 0.0035 | 0.0043 | 84% |
| Ti–O | 1.814 | 1 | 0.0023 | 0.0024 | 0.0025 | 0.0028 | 0.0035 | 0.0043 | 84% |
| Ti–O | 1.814 | 1 | 0.0023 | 0.0024 | 0.0025 | 0.0028 | 0.0035 | 0.0043 | 84% |
| Ti–O | 1.814 | 1 | 0.0023 | 0.0024 | 0.0025 | 0.0028 | 0.0035 | 0.0043 | 84% |
| Ti–O | 1.814 | 1 | 0.0023 | 0.0024 | 0.0025 | 0.0028 | 0.0035 | 0.0043 | 84% |
| Ti–O | 1.814 | 1 | 0.0023 | 0.0024 | 0.0025 | 0.0028 | 0.0035 | 0.0043 | 84% |
| Ti–O | 1.814 | 1 | 0.0023 | 0.0024 | 0.0025 | 0.0028 | 0.0035 | 0.0043 | 84% |
| Ti–O | 1.814 | 1 | 0.0023 | 0.0024 | 0.0025 | 0.0028 | 0.0035 | 0.0043 | 84% |
| Ti–O | 1.814 | 1 | 0.0023 | 0.0024 | 0.0025 | 0.0028 | 0.0035 | 0.0043 | 84% |
| Ti–O | 1.814 | 1 | 0.0023 | 0.0024 | 0.0025 | 0.0028 | 0.0035 | 0.0043 | 84% |
| Ti–O | 1.815 | 1 | 0.0023 | 0.0024 | 0.0025 | 0.0028 | 0.0035 | 0.0043 | 84% |
| Ti–O | 1.815 | 1 | 0.0023 | 0.0024 | 0.0025 | 0.0028 | 0.0035 | 0.0043 | 84% |
| Ti–O | 1.815 | 1 | 0.0023 | 0.0024 | 0.0025 | 0.0028 | 0.0035 | 0.0043 | 84% |
| Ti–O | 1.815 | 1 | 0.0023 | 0.0024 | 0.0025 | 0.0028 | 0.0035 | 0.0043 | 84% |
| Ti–O | 1.815 | 1 | 0.0023 | 0.0024 | 0.0025 | 0.0028 | 0.0035 | 0.0043 | 84% |
| Ti–O | 1.815 | 1 | 0.0023 | 0.0024 | 0.0025 | 0.0028 | 0.0035 | 0.0043 | 84% |
| Ti–O | 1.815 | 1 | 0.0023 | 0.0024 | 0.0025 | 0.0028 | 0.0035 | 0.0043 | 84% |
| Ti–O | 1.815 | 1 | 0.0023 | 0.0024 | 0.0025 | 0.0028 | 0.0035 | 0.0043 | 84% |
| Ti–O | 1.957 | 1 | 0.0027 | 0.0028 | 0.0031 | 0.0037 | 0.0047 | 0.0059 | 69% |
| Ti–O | 1.957 | 1 | 0.0027 | 0.0028 | 0.0031 | 0.0037 | 0.0047 | 0.0059 | 70% |
| Ti–O | 1.957 | 1 | 0.0027 | 0.0028 | 0.0031 | 0.0037 | 0.0047 | 0.0059 | 70% |
| Ti–O | 1.957 | 1 | 0.0027 | 0.0028 | 0.0031 | 0.0037 | 0.0047 | 0.0059 | 69% |
| Ti–O | 1.957 | 1 | 0.0027 | 0.0028 | 0.0031 | 0.0037 | 0.0047 | 0.0059 | 69% |
| Ti–O | 1.957 | 1 | 0.0027 | 0.0028 | 0.0031 | 0.0037 | 0.0047 | 0.0059 | 70% |
| Ti–O | 1.957 | 1 | 0.0027 | 0.0028 | 0.0031 | 0.0037 | 0.0047 | 0.0059 | 70% |
| Ti–O | 1.957 | 1 | 0.0027 | 0.0028 | 0.0031 | 0.0037 | 0.0047 | 0.0059 | 69% |
| Ti–O | 1.957 | 1 | 0.0027 | 0.0028 | 0.0031 | 0.0037 | 0.0047 | 0.0059 | 69% |
| Ti–O | 1.957 | 1 | 0.0027 | 0.0028 | 0.0031 | 0.0037 | 0.0047 | 0.0059 | 70% |
| Ti–O | 1.957 | 1 | 0.0027 | 0.0028 | 0.0031 | 0.0037 | 0.0047 | 0.0059 | 69% |
| Ti–O | 1.957 | 1 | 0.0027 | 0.0028 | 0.0031 | 0.0037 | 0.0047 | 0.0059 | 70% |
| Ti–O | 1.957 | 1 | 0.0027 | 0.0028 | 0.0031 | 0.0037 | 0.0047 | 0.0059 | 70% |
| Ti–O | 1.957 | 1 | 0.0027 | 0.0028 | 0.0031 | 0.0037 | 0.0047 | 0.0059 | 69% |
| Ti–O | 1.957 | 1 | 0.0027 | 0.0028 | 0.0031 | 0.0037 | 0.0047 | 0.0059 | 69% |
| Ti–O | 1.957 | 1 | 0.0027 | 0.0028 | 0.0031 | 0.0037 | 0.0047 | 0.0059 | 70% |
| Ti–O | 1.957 | 1 | 0.0027 | 0.0028 | 0.0031 | 0.0037 | 0.0047 | 0.0059 | 69% |
| Ti–O | 1.957 | 1 | 0.0027 | 0.0028 | 0.0031 | 0.0037 | 0.0047 | 0.0059 | 70% |
| Ti–O | 1.957 | 1 | 0.0027 | 0.0028 | 0.0031 | 0.0037 | 0.0047 | 0.0059 | 70% |
| Ti–O | 1.957 | 1 | 0.0027 | 0.0028 | 0.0031 | 0.0037 | 0.0047 | 0.0059 | 69% |
| Ti–O | 1.957 | 1 | 0.0027 | 0.0028 | 0.0031 | 0.0037 | 0.0047 | 0.0059 | 70% |
| Ti–O | 1.957 | 1 | 0.0027 | 0.0028 | 0.0031 | 0.0037 | 0.0047 | 0.0059 | 69% |
| Ti–O | 1.957 | 1 | 0.0027 | 0.0028 | 0.0031 | 0.0037 | 0.0047 | 0.0059 | 70% |
| Ti–O | 1.957 | 1 | 0.0027 | 0.0028 | 0.0031 | 0.0037 | 0.0047 | 0.0059 | 69% |
| Ti–O | 2.169 | 1 | 0.0042 | 0.0044 | 0.0056 | 0.0072 | 0.0100 | 0.0129 | 69% |
| Ti–O | 2.169 | 1 | 0.0042 | 0.0044 | 0.0056 | 0.0072 | 0.0099 | 0.0128 | 69% |
| Ti–O | 2.169 | 1 | 0.0042 | 0.0044 | 0.0056 | 0.0072 | 0.0100 | 0.0129 | 69% |
| Ti–O | 2.169 | 1 | 0.0042 | 0.0044 | 0.0056 | 0.0072 | 0.0100 | 0.0129 | 70% |
| Ti–O | 2.169 | 1 | 0.0042 | 0.0044 | 0.0056 | 0.0072 | 0.0100 | 0.0129 | 70% |
| Ti–O | 2.169 | 1 | 0.0042 | 0.0044 | 0.0056 | 0.0072 | 0.0100 | 0.0129 | 69% |
| Ti–O | 2.169 | 1 | 0.0042 | 0.0044 | 0.0056 | 0.0072 | 0.0100 | 0.0129 | 69% |
| Ti–O | 2.169 | 1 | 0.0042 | 0.0044 | 0.0056 | 0.0072 | 0.0100 | 0.0129 | 70% |
| Ti–O | 2.170 | 1 | 0.0042 | 0.0044 | 0.0056 | 0.0072 | 0.0100 | 0.0129 | 70% |
| Ti–O | 2.170 | 1 | 0.0042 | 0.0044 | 0.0056 | 0.0072 | 0.0100 | 0.0129 | 69% |
| Ti–O | 2.170 | 1 | 0.0042 | 0.0044 | 0.0056 | 0.0072 | 0.0100 | 0.0129 | 70% |
| Ti–O | 2.170 | 1 | 0.0042 | 0.0044 | 0.0056 | 0.0072 | 0.0100 | 0.0129 | 69% |
| Ti–O | 2.171 | 1 | 0.0042 | 0.0045 | 0.0056 | 0.0073 | 0.0100 | 0.0130 | 69% |
| Ti–O | 2.171 | 1 | 0.0042 | 0.0045 | 0.0056 | 0.0073 | 0.0101 | 0.0130 | 69% |
| Ti–O | 2.171 | 1 | 0.0042 | 0.0045 | 0.0056 | 0.0073 | 0.0101 | 0.0130 | 69% |
| Ti–O | 2.171 | 1 | 0.0042 | 0.0045 | 0.0056 | 0.0073 | 0.0101 | 0.0130 | 69% |
| Ti–O | 2.172 | 1 | 0.0042 | 0.0045 | 0.0057 | 0.0073 | 0.0101 | 0.0130 | 69% |
| Ti–O | 2.172 | 1 | 0.0042 | 0.0045 | 0.0057 | 0.0073 | 0.0101 | 0.0131 | 69% |
| Ti–O | 2.172 | 1 | 0.0042 | 0.0045 | 0.0057 | 0.0073 | 0.0101 | 0.0131 | 69% |
| Ti–O | 2.172 | 1 | 0.0042 | 0.0045 | 0.0057 | 0.0073 | 0.0101 | 0.0130 | 69% |
| Ti–O | 2.173 | 1 | 0.0042 | 0.0045 | 0.0057 | 0.0074 | 0.0102 | 0.0132 | 69% |
| Ti–O | 2.173 | 1 | 0.0042 | 0.0045 | 0.0057 | 0.0074 | 0.0102 | 0.0132 | 69% |
| Ti–O | 2.173 | 1 | 0.0042 | 0.0045 | 0.0057 | 0.0074 | 0.0102 | 0.0131 | 69% |
| Ti–O | 2.173 | 1 | 0.0042 | 0.0045 | 0.0057 | 0.0074 | 0.0102 | 0.0132 | 69% |
| Xe–O | 3.606 | 1 | 0.0087 | 0.0246 | 0.0465 | 0.0688 | 0.1025 | 0.1363 | 24% |
| Xe–O | 3.611 | 1 | 0.0090 | 0.0261 | 0.0494 | 0.0731 | 0.1090 | 0.1450 | 24% |
| Xe–O | 3.611 | 1 | 0.0089 | 0.0258 | 0.0489 | 0.0724 | 0.1078 | 0.1434 | 24% |
| Xe–O | 3.612 | 1 | 0.0087 | 0.0247 | 0.0466 | 0.0689 | 0.1027 | 0.1365 | 24% |
| Xe–O | 3.624 | 1 | 0.0091 | 0.0264 | 0.0500 | 0.0740 | 0.1104 | 0.1468 | 23% |
| Xe–O | 3.625 | 1 | 0.0086 | 0.0243 | 0.0459 | 0.0679 | 0.1012 | 0.1346 | 23% |
| Xe–O | 3.630 | 1 | 0.0091 | 0.0265 | 0.0502 | 0.0743 | 0.1107 | 0.1473 | 22% |
| Xe–O | 3.631 | 1 | 0.0095 | 0.0283 | 0.0538 | 0.0797 | 0.1189 | 0.1582 | 23% |
| Xe–O | 3.632 | 1 | 0.0095 | 0.0284 | 0.0541 | 0.0803 | 0.1197 | 0.1592 | 23% |
| Xe–O | 3.636 | 1 | 0.0087 | 0.0248 | 0.0468 | 0.0693 | 0.1032 | 0.1372 | 23% |
| Xe–O | 3.643 | 1 | 0.0092 | 0.0267 | 0.0507 | 0.0751 | 0.1120 | 0.1490 | 22% |
| Xe–O | 3.656 | 1 | 0.0093 | 0.0274 | 0.0521 | 0.0773 | 0.1152 | 0.1532 | 21% |
| Xe–O | 3.721 | 1 | 0.0095 | 0.0284 | 0.0542 | 0.0803 | 0.1198 | 0.1594 | 18% |
| Xe–O | 3.730 | 1 | 0.0231 | 0.0685 | 0.1332 | 0.1988 | 0.2975 | 0.3963 | 50% |
| Xe–O | 3.735 | 1 | 0.0231 | 0.0688 | 0.1339 | 0.1998 | 0.2989 | 0.3982 | 47% |
| Xe–O | 3.738 | 1 | 0.0100 | 0.0309 | 0.0591 | 0.0878 | 0.1309 | 0.1742 | 17% |
| Xe–O | 3.739 | 1 | 0.0227 | 0.0692 | 0.1349 | 0.2013 | 0.3013 | 0.4014 | 41% |
| Xe–O | 3.748 | 1 | 0.0230 | 0.0708 | 0.1382 | 0.2063 | 0.3088 | 0.4113 | 39% |
| Xe–O | 3.752 | 1 | 0.0098 | 0.0300 | 0.0573 | 0.0849 | 0.1267 | 0.1686 | 17% |
| Xe–O | 3.769 | 1 | 0.0103 | 0.0326 | 0.0625 | 0.0928 | 0.1385 | 0.1843 | 16% |
| Xe–O | 3.780 | 1 | 0.0094 | 0.0283 | 0.0540 | 0.0800 | 0.1193 | 0.1588 | 16% |
| Xe–O | 3.796 | 1 | 0.0246 | 0.0824 | 0.1617 | 0.2415 | 0.3616 | 0.4818 | 50% |
| Xe–O | 3.797 | 1 | 0.0245 | 0.0819 | 0.1605 | 0.2398 | 0.3590 | 0.4783 | 49% |
| Xe–O | 3.797 | 1 | 0.0099 | 0.0307 | 0.0587 | 0.0871 | 0.1299 | 0.1729 | 15% |
| Xe–O | 3.797 | 1 | 0.0253 | 0.0910 | 0.1794 | 0.2682 | 0.4018 | 0.5354 | 53% |
| Xe–O | 3.799 | 1 | 0.0256 | 0.0928 | 0.1830 | 0.2736 | 0.4098 | 0.5462 | 53% |
| Xe–O | 3.808 | 1 | 0.0249 | 0.0887 | 0.1746 | 0.2610 | 0.3909 | 0.5209 | 51% |
| Xe–O | 3.816 | 1 | 0.0253 | 0.0900 | 0.1773 | 0.2651 | 0.3970 | 0.5291 | 50% |
| Xe–O | 3.817 | 1 | 0.0250 | 0.0842 | 0.1652 | 0.2468 | 0.3695 | 0.4924 | 43% |
| Xe–O | 3.822 | 1 | 0.0098 | 0.0301 | 0.0576 | 0.0854 | 0.1274 | 0.1695 | 15% |
| Xe–O | 3.825 | 1 | 0.0255 | 0.0866 | 0.1700 | 0.2540 | 0.3804 | 0.5068 | 41% |
| Xe–O | 3.839 | 1 | 0.0103 | 0.0326 | 0.0624 | 0.0927 | 0.1383 | 0.1841 | 15% |
| Xe–O | 3.850 | 1 | 0.0264 | 0.0896 | 0.1760 | 0.2630 | 0.3938 | 0.5247 | 39% |
| Xe–O | 3.857 | 1 | 0.0296 | 0.0937 | 0.1832 | 0.2736 | 0.4097 | 0.5458 | 31% |
| Xe–O | 3.857 | 1 | 0.0270 | 0.0925 | 0.1818 | 0.2717 | 0.4068 | 0.5421 | 38% |
| Xe–O | 3.862 | 1 | 0.0303 | 0.0968 | 0.1894 | 0.2829 | 0.4235 | 0.5643 | 30% |
| Xe–O | 3.872 | 1 | 0.0411 | 0.1487 | 0.2932 | 0.4386 | 0.6572 | 0.8758 | 26% |
| Xe–O | 3.878 | 1 | 0.0426 | 0.1555 | 0.3069 | 0.4592 | 0.6880 | 0.9169 | 26% |
| Xe–O | 3.883 | 1 | 0.0306 | 0.1110 | 0.2188 | 0.3273 | 0.4903 | 0.6534 | 37% |
| Xe–O | 3.886 | 1 | 0.0307 | 0.1117 | 0.2203 | 0.3294 | 0.4935 | 0.6577 | 36% |
| Xe–O | 3.889 | 1 | 0.0314 | 0.1024 | 0.2007 | 0.2999 | 0.4490 | 0.5984 | 31% |
| Xe–O | 3.892 | 1 | 0.0314 | 0.1022 | 0.2002 | 0.2992 | 0.4479 | 0.5969 | 30% |
| Xe–O | 3.911 | 1 | 0.0459 | 0.1719 | 0.3397 | 0.5084 | 0.7618 | 1.0154 | 25% |
| Xe–O | 3.912 | 1 | 0.0452 | 0.1683 | 0.3326 | 0.4977 | 0.7458 | 0.9940 | 24% |
| Xe–O | 3.950 | 1 | 0.0444 | 0.1637 | 0.3233 | 0.4838 | 0.7250 | 0.9663 | 44% |
| Xe–O | 3.951 | 1 | 0.0445 | 0.1642 | 0.3244 | 0.4854 | 0.7273 | 0.9694 | 43% |
| Xe–O | 3.970 | 1 | 0.0373 | 0.1491 | 0.2954 | 0.4423 | 0.6629 | 0.8835 | 24% |
| Xe–O | 3.972 | 1 | 0.0420 | 0.1708 | 0.3388 | 0.5074 | 0.7604 | 1.0136 | 22% |
| Xe–O | 3.973 | 1 | 0.0383 | 0.1540 | 0.3053 | 0.4571 | 0.6851 | 0.9131 | 23% |
| Xe–O | 3.974 | 1 | 0.0432 | 0.1607 | 0.3174 | 0.4751 | 0.7118 | 0.9488 | 41% |
| Xe–O | 3.976 | 1 | 0.0430 | 0.1761 | 0.3494 | 0.5233 | 0.7843 | 1.0454 | 21% |
| Xe–O | 3.979 | 1 | 0.0434 | 0.1616 | 0.3193 | 0.4779 | 0.7161 | 0.9544 | 40% |
| Xe–O | 4.035 | 1 | 0.0503 | 0.1934 | 0.3828 | 0.5730 | 0.8588 | 1.1447 | 33% |
| Xe–O | 4.041 | 1 | 0.0115 | 0.0389 | 0.0752 | 0.1119 | 0.1672 | 0.2225 | 8% |
| Xe–O | 4.045 | 1 | 0.0515 | 0.1993 | 0.3946 | 0.5908 | 0.8854 | 1.1801 | 32% |
| Xe–O | 4.058 | 1 | 0.0521 | 0.2042 | 0.4044 | 0.6055 | 0.9075 | 1.2097 | 28% |
| Xe–O | 4.059 | 1 | 0.0121 | 0.0417 | 0.0808 | 0.1203 | 0.1797 | 0.2393 | 8% |
| Xe–O | 4.060 | 1 | 0.0521 | 0.2041 | 0.4042 | 0.6052 | 0.9070 | 1.2090 | 28% |
| Xe–O | 4.091 | 1 | 0.0604 | 0.2441 | 0.4841 | 0.7250 | 1.0867 | 1.4486 | 11% |
| Xe–O | 4.096 | 1 | 0.0664 | 0.2741 | 0.5441 | 0.8150 | 1.2217 | 1.6286 | 9% |
| Xe–O | 4.110 | 1 | 0.0118 | 0.0405 | 0.0783 | 0.1164 | 0.1740 | 0.2316 | 8% |
| Xe–O | 4.126 | 1 | 0.0123 | 0.0429 | 0.0831 | 0.1237 | 0.1849 | 0.2462 | 8% |
| Xe–O | 4.126 | 1 | 0.0569 | 0.2267 | 0.4493 | 0.6728 | 1.0085 | 1.3442 | 10% |
| Xe–O | 4.127 | 1 | 0.0536 | 0.2105 | 0.4170 | 0.6244 | 0.9358 | 1.2474 | 11% |
| Xe–O | 4.170 | 1 | 0.0127 | 0.0448 | 0.0869 | 0.1295 | 0.1935 | 0.2576 | 7% |
| Xe–O | 4.176 | 1 | 0.0500 | 0.1965 | 0.3891 | 0.5825 | 0.8730 | 1.1636 | 4% |
| Xe–O | 4.187 | 1 | 0.0128 | 0.0456 | 0.0885 | 0.1319 | 0.1971 | 0.2625 | 7% |
| Xe–O | 4.200 | 1 | 0.0518 | 0.2055 | 0.4071 | 0.6095 | 0.9135 | 1.2177 | 3% |
| Xe–O | 4.246 | 1 | 0.0128 | 0.0454 | 0.0881 | 0.1312 | 0.1961 | 0.2611 | 7% |
| Xe–O | 4.262 | 1 | 0.0129 | 0.0460 | 0.0893 | 0.1331 | 0.1989 | 0.2648 | 7% |
| Ti–Xe | 4.375 | 1 | 0.0074 | 0.0242 | 0.0470 | 0.0700 | 0.1047 | 0.1395 | 22% |
| Ti–Xe | 4.381 | 1 | 0.0074 | 0.0242 | 0.0471 | 0.0702 | 0.1050 | 0.1399 | 22% |
| Ti–Xe | 4.389 | 1 | 0.0079 | 0.0267 | 0.0520 | 0.0775 | 0.1160 | 0.1545 | 20% |
| Ti–Xe | 4.396 | 1 | 0.0079 | 0.0267 | 0.0521 | 0.0776 | 0.1162 | 0.1547 | 20% |
| Ti–Xe | 4.453 | 1 | 0.0078 | 0.0264 | 0.0514 | 0.0767 | 0.1147 | 0.1528 | 19% |
| Ti–Xe | 4.469 | 1 | 0.0084 | 0.0291 | 0.0569 | 0.0849 | 0.1271 | 0.1693 | 18% |
| Ti–Xe | 4.484 | 1 | 0.0079 | 0.0268 | 0.0522 | 0.0779 | 0.1165 | 0.1552 | 19% |
| Ti–Xe | 4.498 | 1 | 0.0084 | 0.0292 | 0.0570 | 0.0851 | 0.1274 | 0.1697 | 18% |
| Ti–Xe | 4.509 | 1 | 0.0084 | 0.0294 | 0.0573 | 0.0855 | 0.1280 | 0.1705 | 18% |
| Ti–Xe | 4.524 | 1 | 0.0087 | 0.0306 | 0.0599 | 0.0894 | 0.1337 | 0.1782 | 17% |
| Ti–Xe | 4.545 | 1 | 0.0084 | 0.0295 | 0.0575 | 0.0858 | 0.1285 | 0.1711 | 18% |
| Ti–Xe | 4.560 | 1 | 0.0086 | 0.0306 | 0.0598 | 0.0893 | 0.1336 | 0.1780 | 18% |
| Ti–Xe | 4.709 | 1 | 0.0084 | 0.0293 | 0.0572 | 0.0854 | 0.1278 | 0.1703 | 17% |
| Ti–Xe | 4.725 | 1 | 0.0087 | 0.0309 | 0.0604 | 0.0902 | 0.1349 | 0.1798 | 17% |
| Ti–Xe | 4.747 | 1 | 0.0083 | 0.0289 | 0.0565 | 0.0843 | 0.1261 | 0.1680 | 18% |
| Ti–Xe | 4.764 | 1 | 0.0086 | 0.0304 | 0.0595 | 0.0888 | 0.1328 | 0.1770 | 17% |
| Ti–Xe | 4.790 | 1 | 0.0087 | 0.0311 | 0.0609 | 0.0909 | 0.1360 | 0.1812 | 17% |
| Ti–Xe | 4.806 | 1 | 0.0092 | 0.0332 | 0.0650 | 0.0971 | 0.1453 | 0.1936 | 16% |
| Ti–Xe | 4.826 | 1 | 0.0085 | 0.0300 | 0.0586 | 0.0875 | 0.1310 | 0.1745 | 18% |
| Ti–Xe | 4.841 | 1 | 0.0089 | 0.0321 | 0.0628 | 0.0938 | 0.1404 | 0.1871 | 17% |
| Ti–Xe | 4.945 | 1 | 0.0078 | 0.0266 | 0.0519 | 0.0774 | 0.1158 | 0.1542 | 17% |
| Ti–Xe | 4.958 | 1 | 0.0081 | 0.0280 | 0.0547 | 0.0816 | 0.1221 | 0.1627 | 16% |
| Ti–Xe | 4.980 | 1 | 0.0078 | 0.0264 | 0.0513 | 0.0766 | 0.1146 | 0.1526 | 18% |
| Ti–Xe | 4.993 | 1 | 0.0081 | 0.0278 | 0.0541 | 0.0807 | 0.1208 | 0.1609 | 17% |
| Ti–Xe | 5.017 | 1 | 0.0078 | 0.0265 | 0.0517 | 0.0771 | 0.1153 | 0.1536 | 17% |
| Ti–Xe | 5.031 | 1 | 0.0081 | 0.0280 | 0.0547 | 0.0816 | 0.1221 | 0.1627 | 16% |
| Ti–Xe | 5.054 | 1 | 0.0079 | 0.0270 | 0.0526 | 0.0785 | 0.1175 | 0.1565 | 17% |
| Ti–Xe | 5.069 | 1 | 0.0082 | 0.0287 | 0.0560 | 0.0836 | 0.1251 | 0.1666 | 16% |
| Ti–Xe | 5.222 | 1 | 0.0088 | 0.0312 | 0.0611 | 0.0912 | 0.1365 | 0.1819 | 12% |
| Ti–Xe | 5.235 | 1 | 0.0091 | 0.0329 | 0.0645 | 0.0963 | 0.1441 | 0.1920 | 12% |
| Ti–Xe | 5.270 | 1 | 0.0091 | 0.0331 | 0.0647 | 0.0967 | 0.1447 | 0.1928 | 12% |
| Ti–Xe | 5.283 | 1 | 0.0095 | 0.0349 | 0.0684 | 0.1022 | 0.1530 | 0.2039 | 12% |
| Ti–Xe | 5.311 | 1 | 0.0086 | 0.0304 | 0.0594 | 0.0887 | 0.1327 | 0.1769 | 12% |
| Ti–Xe | 5.323 | 1 | 0.0089 | 0.0320 | 0.0625 | 0.0934 | 0.1398 | 0.1862 | 11% |
| Ti–Xe | 5.369 | 1 | 0.0090 | 0.0326 | 0.0638 | 0.0952 | 0.1425 | 0.1899 | 11% |
| Ti–Xe | 5.381 | 1 | 0.0094 | 0.0342 | 0.0671 | 0.1002 | 0.1500 | 0.1999 | 11% |
| Ti–Xe | 5.643 | 1 | 0.0111 | 0.0428 | 0.0843 | 0.1260 | 0.1888 | 0.2515 | 6% |
| Ti–Xe | 5.656 | 1 | 0.0115 | 0.0448 | 0.0883 | 0.1320 | 0.1977 | 0.2635 | 6% |
| Ti–Xe | 5.724 | 1 | 0.0114 | 0.0443 | 0.0873 | 0.1305 | 0.1955 | 0.2605 | 6% |
| Ti–Xe | 5.736 | 1 | 0.0118 | 0.0461 | 0.0908 | 0.1358 | 0.2034 | 0.2710 | 6% |
| Ti–Xe | 5.795 | 1 | 0.0123 | 0.0489 | 0.0965 | 0.1443 | 0.2161 | 0.2880 | 5% |
| Ti–Xe | 5.808 | 1 | 0.0124 | 0.0494 | 0.0974 | 0.1457 | 0.2182 | 0.2908 | 5% |
| Ti–Xe | 5.882 | 1 | 0.0124 | 0.0493 | 0.0972 | 0.1454 | 0.2177 | 0.2902 | 5% |
| Ti–Xe | 5.895 | 1 | 0.0124 | 0.0496 | 0.0979 | 0.1463 | 0.2192 | 0.2921 | 5% |
| Xe–Xe | 4.217 | 1 | 0.0088 | 0.0309 | 0.0609 | 0.0911 | 0.1365 | 0.1819 | 54% |
| Xe–Xe | 4.251 | 1 | 0.0096 | 0.0346 | 0.0682 | 0.1020 | 0.1529 | 0.2038 | 53% |
| Xe–Xe | 4.278 | 1 | 0.0110 | 0.0414 | 0.0819 | 0.1226 | 0.1837 | 0.2448 | 56% |
| Xe–Xe | 4.280 | 1 | 0.0112 | 0.0428 | 0.0846 | 0.1267 | 0.1899 | 0.2531 | 57% |
| Xe–Xe | 4.282 | 1 | 0.0111 | 0.0421 | 0.0832 | 0.1246 | 0.1867 | 0.2488 | 55% |
| Xe–Xe | 4.283 | 1 | 0.0113 | 0.0431 | 0.0852 | 0.1276 | 0.1912 | 0.2549 | 57% |
| Xe–Xe | 4.288 | 1 | 0.0109 | 0.0414 | 0.0819 | 0.1226 | 0.1837 | 0.2448 | 43% |
| Xe–Xe | 4.289 | 1 | 0.0110 | 0.0414 | 0.0819 | 0.1227 | 0.1838 | 0.2450 | 43% |
| Xe–Xe | 4.292 | 1 | 0.0103 | 0.0383 | 0.0758 | 0.1134 | 0.1699 | 0.2265 | 45% |
| Xe–Xe | 4.297 | 1 | 0.0104 | 0.0385 | 0.0761 | 0.1139 | 0.1707 | 0.2276 | 45% |
| Xe–Xe | 4.304 | 1 | 0.0105 | 0.0393 | 0.0778 | 0.1164 | 0.1744 | 0.2324 | 44% |
| Xe–Xe | 4.306 | 1 | 0.0106 | 0.0394 | 0.0780 | 0.1167 | 0.1749 | 0.2331 | 44% |
| Xe–Xe | 4.310 | 1 | 0.0106 | 0.0395 | 0.0781 | 0.1169 | 0.1752 | 0.2336 | 44% |
| Xe–Xe | 4.312 | 1 | 0.0106 | 0.0397 | 0.0785 | 0.1174 | 0.1760 | 0.2346 | 43% |
| Xe–Xe | 4.322 | 1 | 0.0115 | 0.0443 | 0.0877 | 0.1312 | 0.1967 | 0.2622 | 40% |
| Xe–Xe | 4.323 | 1 | 0.0116 | 0.0445 | 0.0880 | 0.1318 | 0.1975 | 0.2633 | 40% |
| Xe–Xe | 4.326 | 1 | 0.0108 | 0.0404 | 0.0799 | 0.1196 | 0.1793 | 0.2390 | 41% |
| Xe–Xe | 4.335 | 1 | 0.0109 | 0.0413 | 0.0816 | 0.1221 | 0.1830 | 0.2439 | 40% |
| Xe–Xe | 4.356 | 1 | 0.0133 | 0.0526 | 0.1042 | 0.1561 | 0.2340 | 0.3119 | 54% |
| Xe–Xe | 4.362 | 1 | 0.0114 | 0.0436 | 0.0863 | 0.1291 | 0.1935 | 0.2579 | 39% |
| Xe–Xe | 4.362 | 1 | 0.0134 | 0.0534 | 0.1058 | 0.1585 | 0.2376 | 0.3167 | 53% |
| Xe–Xe | 4.368 | 1 | 0.0115 | 0.0441 | 0.0872 | 0.1306 | 0.1957 | 0.2609 | 38% |
| Xe–Xe | 4.381 | 1 | 0.0116 | 0.0447 | 0.0884 | 0.1324 | 0.1984 | 0.2645 | 36% |
| Xe–Xe | 4.382 | 1 | 0.0115 | 0.0438 | 0.0866 | 0.1296 | 0.1943 | 0.2590 | 36% |
| Xe–Xe | 4.386 | 1 | 0.0117 | 0.0449 | 0.0889 | 0.1331 | 0.1994 | 0.2658 | 35% |
| Xe–Xe | 4.388 | 1 | 0.0117 | 0.0449 | 0.0888 | 0.1329 | 0.1992 | 0.2656 | 35% |
| Xe–Xe | 4.390 | 1 | 0.0116 | 0.0444 | 0.0879 | 0.1316 | 0.1972 | 0.2629 | 35% |
| Xe–Xe | 4.395 | 1 | 0.0130 | 0.0513 | 0.1016 | 0.1521 | 0.2280 | 0.3040 | 35% |
| Xe–Xe | 4.396 | 1 | 0.0128 | 0.0506 | 0.1003 | 0.1502 | 0.2251 | 0.3001 | 33% |
| Xe–Xe | 4.398 | 1 | 0.0118 | 0.0456 | 0.0903 | 0.1352 | 0.2026 | 0.2700 | 34% |
| Xe–Xe | 4.401 | 1 | 0.0163 | 0.0674 | 0.1338 | 0.2004 | 0.3005 | 0.4006 | 59% |
| Xe–Xe | 4.401 | 1 | 0.0162 | 0.0671 | 0.1333 | 0.1998 | 0.2995 | 0.3992 | 58% |
| Xe–Xe | 4.402 | 1 | 0.0164 | 0.0679 | 0.1349 | 0.2021 | 0.3030 | 0.4039 | 57% |
| Xe–Xe | 4.404 | 1 | 0.0164 | 0.0683 | 0.1356 | 0.2032 | 0.3046 | 0.4060 | 56% |
| Xe–Xe | 4.409 | 1 | 0.0139 | 0.0558 | 0.1107 | 0.1659 | 0.2486 | 0.3314 | 37% |
| Xe–Xe | 4.413 | 1 | 0.0149 | 0.0606 | 0.1202 | 0.1801 | 0.2699 | 0.3599 | 45% |
| Xe–Xe | 4.425 | 1 | 0.0142 | 0.0574 | 0.1139 | 0.1706 | 0.2558 | 0.3409 | 34% |
| Xe–Xe | 4.436 | 1 | 0.0156 | 0.0642 | 0.1275 | 0.1909 | 0.2862 | 0.3815 | 42% |
| Xe–Xe | 4.501 | 1 | 0.0174 | 0.0732 | 0.1455 | 0.2180 | 0.3269 | 0.4358 | 34% |
| Xe–Xe | 4.523 | 1 | 0.0179 | 0.0756 | 0.1502 | 0.2251 | 0.3374 | 0.4498 | 31% |
| Xe–Xe | 4.569 | 1 | 0.0193 | 0.0824 | 0.1638 | 0.2454 | 0.3680 | 0.4906 | 27% |
| Xe–Xe | 4.575 | 1 | 0.0195 | 0.0834 | 0.1658 | 0.2484 | 0.3725 | 0.4965 | 27% |

Where a shell is narrow, a measurement sees its thermal σ² and the static variance of its lengths added together. By kind, and split at any gap of over 0.2 Å, these are:

| Pair | Contacts in the primitive cell | Mean length (Å) | Static variance (Å²) | Thermal σ² at 20 K (Å²) | At 300 K | Range of lengths (Å) | Range of σ² at 300 K |
| --- | --- | --- | --- | --- | --- | --- | --- |
| O–O | 6 | 1.207 | 0.0000 | 0.0013 | 0.0013 | 1.207 to 1.207 | 0.0013 to 0.0013 |
| Ti–O from 1.81 Å | 48 | 1.886 | 0.0051 | 0.0025 | 0.0033 | 1.814 to 1.957 | 0.0028 to 0.0037 |
| Ti–O from 2.17 Å | 24 | 2.171 | 0.0000 | 0.0042 | 0.0073 | 2.169 to 2.173 | 0.0072 to 0.0074 |
| Xe–O | 70 | 3.881 | 0.0316 | 0.0267 | 0.2848 | 3.606 to 4.262 | 0.0679 to 0.8150 |
| Ti–Xe from 4.38 Å | 36 | 4.840 | 0.1035 | 0.0084 | 0.0858 | 4.375 to 5.381 | 0.0700 to 0.1022 |
| Ti–Xe from 5.64 Å | 8 | 5.767 | 0.0078 | 0.0119 | 0.1383 | 5.643 to 5.895 | 0.1260 to 0.1463 |
| Xe–Xe | 42 | 4.365 | 0.0061 | 0.0128 | 0.1491 | 4.217 to 4.575 | 0.0911 to 0.2484 |

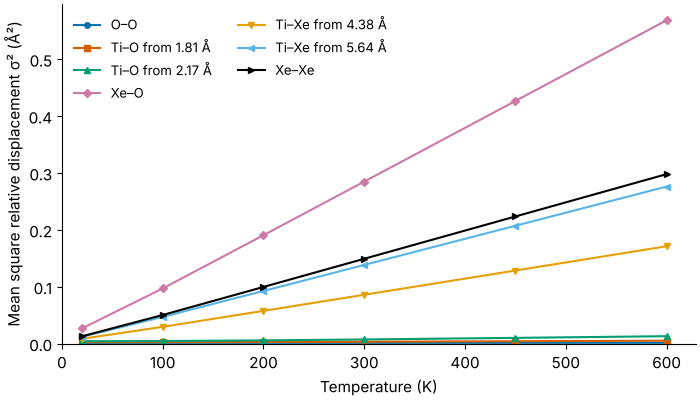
The mean σ² of each kind of near contact in S15. A stiff bond has a small value that rises slowly.

#### Pair distribution

Every pair within 13.5 Å adds a Gaussian of variance σ² at its distance. With ρᵢⱼ(r) the pairs of two elements per Å and per atom, each counted from both of its atoms, ρ the atoms per Å³ and w an element's weight, G(r) = Σ wᵢ·wⱼ·ρᵢⱼ(r)/(⟨w⟩²·r) − 4πr·ρ. Here ρ = 1/23.805. For X-rays w is taken as the atomic number, and for neutrons it is the natural element's scattering length in pymatgen's table. That length is negative for Ti, whose pairs with the other elements give negative peaks. At 300 K, in 1/Å²:

| r (Å) | X-rays | neutrons |
| --- | --- | --- |
| 1.20 | −0.34 | 3.65 |
| 1.30 | −0.67 | −0.45 |
| 1.40 | −0.73 | −0.65 |
| 1.50 | −0.78 | −0.69 |
| 1.60 | −0.83 | −0.73 |
| 1.70 | −0.73 | −1.25 |
| 1.80 | 0.52 | −5.42 |
| 1.90 | 0.19 | −4.54 |
| 2.00 | −0.02 | −4.06 |
| 2.10 | −0.46 | −2.84 |
| 2.20 | −0.42 | −3.11 |
| 2.30 | −0.95 | −1.59 |
| 2.40 | −1.18 | −0.67 |
| 2.50 | −1.07 | 1.97 |
| 2.60 | −0.92 | 4.76 |
| 2.70 | −1.15 | 1.89 |
| 2.80 | −1.08 | 3.22 |
| 2.90 | −0.38 | 7.22 |
| 3.00 | 0.01 | 5.52 |
| 3.10 | −0.85 | 0.91 |
| 3.20 | 0.22 | 0.53 |
| 3.30 | −0.28 | 0.14 |
| 3.40 | −0.94 | −0.75 |
| 3.50 | −0.28 | −2.42 |
| 3.60 | 0.35 | −2.63 |
| 3.70 | 0.87 | 0.25 |
| 3.80 | 0.47 | 0.97 |
| 3.90 | 0.26 | 1.54 |
| 4.00 | 0.76 | 0.96 |
| 4.10 | 1.30 | −1.51 |
| 4.20 | 1.78 | −2.97 |
| 4.30 | 2.19 | −3.88 |
| 4.40 | 1.64 | −1.72 |
| 4.50 | 1.28 | −0.25 |
| 4.60 | 1.46 | −0.78 |
| 4.70 | 2.04 | −0.28 |
| 4.80 | 1.88 | 1.54 |
| 4.90 | 0.24 | 2.69 |
| 5.00 | −0.60 | 2.46 |
| 5.10 | −0.87 | 2.13 |
| 5.20 | −0.80 | 0.88 |
| 5.30 | −0.53 | 0.54 |
| 5.40 | −0.97 | 1.26 |
| 5.50 | −1.34 | 0.51 |
| 5.60 | −1.26 | −1.59 |
| 5.70 | −1.31 | −1.71 |
| 5.80 | −1.02 | −0.13 |
| 5.90 | −0.14 | 1.29 |
| 6.00 | 0.18 | 0.45 |
| 6.10 | −0.01 | −0.22 |
| 6.20 | 0.23 | −1.30 |
| 6.30 | 0.11 | −2.98 |
| 6.40 | −0.18 | −1.55 |
| 6.50 | −0.68 | 0.40 |
| 6.60 | −0.98 | −0.21 |
| 6.70 | −1.04 | −0.92 |
| 6.80 | −0.87 | −1.02 |
| 6.90 | −0.18 | −0.84 |
| 7.00 | 0.96 | −0.61 |
| 7.10 | 1.03 | −0.26 |
| 7.20 | 0.59 | 1.08 |
| 7.30 | 0.60 | 2.05 |
| 7.40 | 1.28 | 2.55 |
| 7.50 | 1.75 | 1.39 |
| 7.60 | 1.15 | −0.95 |
| 7.70 | 0.92 | −1.30 |
| 7.80 | 0.80 | 0.44 |
| 7.90 | 0.75 | 2.26 |
| 8.00 | 1.01 | 2.39 |

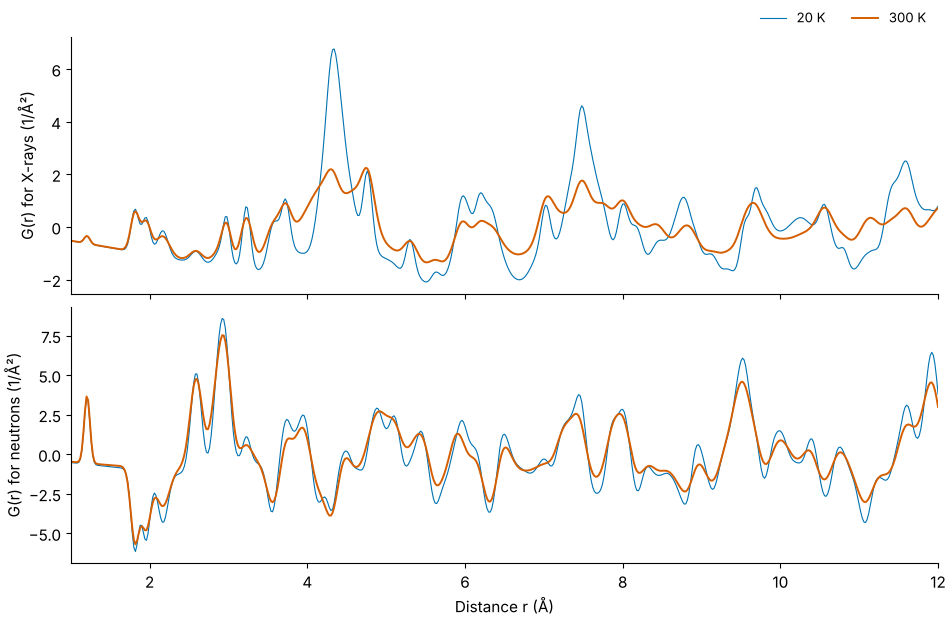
The reduced pair distribution function of S15 at 20 and 300 K, weighted for X-rays and for neutrons. The peaks' widths come from harmonic vibration alone, with no instrument's blur.

#### Kinetic energies and isotopes

An atom's kinetic energy K is half of its share of every mode's energy, and its mean force constant is its mass times its mean square angular frequency. K exceeds the classical 3kT/2 by an amount that, when hot, goes as the force constant over the mass, so among one element's sites the stiffest draws the heavy isotopes most. Modes too soft to count elsewhere are given their classical energy here. For a nominal isotope one unit heavier than the element's mean mass m, whether or not it has one, ln β = (K/kT − 3/2)/(m + 1), to first order in the mass. For the first site below at 300 K that is (57.109/25.852 − 1.5)/(16.00 + 1) = 41.71×10⁻³. Between two phases at equilibrium the difference of their 1000 ln β is the vibrational part of the fractionation, per thousand. In the heaviest elements the nucleus's size matters more.

| Element | Atoms | Nearest neighbour (Å) | K at 20 K (meV) | K at 300 K | K at 600 K | Force constant (N/m) | 1000 ln β at 300 K | At 600 K |
| --- | --- | --- | --- | --- | --- | --- | --- | --- |
| O | 1 | 1.207 | 28.716 | 57.109 | 90.433 | 398 | 41.71 | 14.65 |
| O | 1 | 1.815 | 41.944 | 55.442 | 86.806 | 245 | 37.92 | 10.52 |
| O | 1 | 1.957 | 44.252 | 55.643 | 86.773 | 242 | 38.38 | 10.49 |
| O | 1 | 1.957 | 44.150 | 55.581 | 86.738 | 241 | 38.23 | 10.45 |
| O | 1 | 1.207 | 27.907 | 57.032 | 90.396 | 397 | 41.54 | 14.61 |
| O | 1 | 1.814 | 41.978 | 55.465 | 86.820 | 245 | 37.97 | 10.54 |
| O | 1 | 1.207 | 28.692 | 57.109 | 90.435 | 398 | 41.71 | 14.65 |
| O | 1 | 1.814 | 41.982 | 55.467 | 86.821 | 245 | 37.98 | 10.54 |
| O | 1 | 1.957 | 44.159 | 55.586 | 86.741 | 241 | 38.25 | 10.45 |
| O | 1 | 1.957 | 44.144 | 55.577 | 86.736 | 241 | 38.23 | 10.44 |
| O | 1 | 1.207 | 28.886 | 57.128 | 90.443 | 398 | 41.76 | 14.66 |
| O | 1 | 1.814 | 41.975 | 55.463 | 86.819 | 245 | 37.97 | 10.54 |
| O | 1 | 1.207 | 28.674 | 57.105 | 90.432 | 398 | 41.70 | 14.65 |
| O | 1 | 1.814 | 41.974 | 55.460 | 86.817 | 245 | 37.96 | 10.54 |
| O | 1 | 1.957 | 44.138 | 55.573 | 86.734 | 241 | 38.22 | 10.44 |
| O | 1 | 1.957 | 44.254 | 55.643 | 86.774 | 242 | 38.38 | 10.49 |
| O | 1 | 1.207 | 27.942 | 57.037 | 90.399 | 397 | 41.55 | 14.61 |
| O | 1 | 1.815 | 41.940 | 55.436 | 86.803 | 244 | 37.91 | 10.52 |
| O | 1 | 1.207 | 28.856 | 57.124 | 90.441 | 398 | 41.75 | 14.66 |
| O | 1 | 1.815 | 41.938 | 55.435 | 86.802 | 244 | 37.90 | 10.52 |
| O | 1 | 1.957 | 44.138 | 55.573 | 86.734 | 241 | 38.22 | 10.44 |
| O | 1 | 1.957 | 44.186 | 55.603 | 86.751 | 241 | 38.28 | 10.46 |
| O | 1 | 1.207 | 28.512 | 57.091 | 90.426 | 398 | 41.67 | 14.64 |
| O | 1 | 1.814 | 41.986 | 55.469 | 86.822 | 245 | 37.98 | 10.54 |
| O | 1 | 1.207 | 28.093 | 57.051 | 90.407 | 397 | 41.58 | 14.62 |
| O | 1 | 1.814 | 41.976 | 55.463 | 86.819 | 245 | 37.97 | 10.54 |
| O | 1 | 1.957 | 44.179 | 55.598 | 86.748 | 241 | 38.27 | 10.46 |
| O | 1 | 1.957 | 44.199 | 55.610 | 86.755 | 242 | 38.30 | 10.47 |
| O | 1 | 1.207 | 28.678 | 57.103 | 90.430 | 398 | 41.70 | 14.65 |
| O | 1 | 1.814 | 41.968 | 55.456 | 86.815 | 245 | 37.95 | 10.53 |
| O | 1 | 1.207 | 28.140 | 57.058 | 90.411 | 397 | 41.60 | 14.63 |
| O | 1 | 1.814 | 41.981 | 55.468 | 86.822 | 245 | 37.98 | 10.54 |
| O | 1 | 1.957 | 44.207 | 55.615 | 86.758 | 242 | 38.31 | 10.47 |
| O | 1 | 1.957 | 44.137 | 55.573 | 86.734 | 241 | 38.22 | 10.44 |
| O | 1 | 1.207 | 28.507 | 57.087 | 90.423 | 398 | 41.66 | 14.64 |
| O | 1 | 1.815 | 41.946 | 55.443 | 86.807 | 245 | 37.92 | 10.53 |
| Ti | 1 | 1.814 | 30.899 | 48.662 | 82.920 | 420 | 7.82 | 2.12 |
| Ti | 1 | 1.814 | 30.894 | 48.660 | 82.919 | 420 | 7.82 | 2.12 |
| Ti | 1 | 1.814 | 30.893 | 48.660 | 82.918 | 420 | 7.82 | 2.12 |
| Ti | 1 | 1.814 | 30.896 | 48.661 | 82.919 | 420 | 7.82 | 2.12 |
| Ti | 1 | 1.814 | 30.892 | 48.660 | 82.918 | 420 | 7.82 | 2.12 |
| Ti | 1 | 1.814 | 30.896 | 48.662 | 82.920 | 420 | 7.82 | 2.12 |
| Ti | 1 | 1.814 | 30.896 | 48.662 | 82.920 | 420 | 7.82 | 2.12 |
| Ti | 1 | 1.814 | 30.892 | 48.659 | 82.918 | 420 | 7.82 | 2.12 |
| Ti | 1 | 1.814 | 30.894 | 48.660 | 82.919 | 420 | 7.82 | 2.12 |
| Ti | 1 | 1.814 | 30.893 | 48.660 | 82.919 | 420 | 7.82 | 2.12 |
| Ti | 1 | 1.814 | 30.895 | 48.661 | 82.919 | 420 | 7.82 | 2.12 |
| Ti | 1 | 1.814 | 30.899 | 48.662 | 82.920 | 420 | 7.82 | 2.12 |
| Xe | 1 | 3.611 | 3.519 | 38.847 | 77.591 | 7 | 0.02 | 0.01 |
| Xe | 1 | 3.625 | 3.495 | 38.845 | 77.589 | 7 | 0.02 | 0.00 |
| Xe | 1 | 3.797 | 3.296 | 38.830 | 77.582 | 5 | 0.02 | 0.00 |
| Xe | 1 | 3.611 | 3.520 | 38.847 | 77.591 | 7 | 0.02 | 0.01 |
| Xe | 1 | 3.721 | 3.469 | 38.842 | 77.588 | 7 | 0.02 | 0.00 |
| Xe | 1 | 3.612 | 3.532 | 38.848 | 77.591 | 7 | 0.02 | 0.01 |
| Xe | 1 | 3.636 | 3.485 | 38.844 | 77.589 | 7 | 0.02 | 0.00 |
| Xe | 1 | 3.796 | 3.293 | 38.830 | 77.582 | 5 | 0.02 | 0.00 |
| Xe | 1 | 3.808 | 3.261 | 38.827 | 77.580 | 5 | 0.01 | 0.00 |
| Xe | 1 | 3.752 | 3.468 | 38.842 | 77.588 | 7 | 0.02 | 0.00 |
| Xe | 1 | 3.606 | 3.540 | 38.849 | 77.591 | 7 | 0.02 | 0.01 |
| Xe | 1 | 3.816 | 3.267 | 38.827 | 77.581 | 5 | 0.01 | 0.00 |

### Limits

As a test, six supercells were drawn from the harmonic phonons' own distribution of displacements, with zero-point motion. This is the rms force that the harmonic constants miss in them, as a share of the whole, at the first of 100, 300 and 600 K where it passes 40%. The test's supercell is smaller than the phonons', and has harmonic constants of its own. A large share need not shift an element's mean frequency much.

| T (K) | All atoms of S15 | O | Ti | Xe |
| --- | --- | --- | --- | --- |
| 100 | 97% | 101% | 18% | 60% |

The motion is harmonic, so the peaks are symmetric. These values have no error bar of their own. For these phonons DFT's structure of S15 was relaxed afresh in the learned potential, which changed it by 1.6% in volume and up to 0.49 Å in an atom's place. The phonons are those of the result, which can differ from the search's structure too. With the force constants interpolated between the supercell's own wave vectors, S15 has imaginary modes down to 0.89i THz, which are left out of any sum that meets them. At q = (0, 0, 1/2) in the conventional cell's reciprocal axes, interpolation gives 0.89i THz, and a supercell that holds that wave vector gives 0.03 THz. So that mode is an artefact of the interpolation. False softness tends to overstate the atoms' thermal motion, and makes other values that hang on the lowest modes less sure. The potential has no spins, so magnetic order, its heat capacity and its coupling to the lattice are left out. In S15 97% of the rms force at 100 K isn't harmonic, so its values at that temperature and above are rough. No separate long-range electric term is added to the phonons, so the splitting of longitudinal from transverse optical modes is missing at Γ and rough near it. The Xe–O shell has no clear end, as the next distance after 4.262 Å is 4.406 Å. The Ti–Xe shell has no clear end, as the next distance after 5.895 Å is 6.228 Å. A shell ends at the widest gap in its distances that begins within 1.35 times the shortest. For loose contacts a small change of structure can move that end far, so their counts and means can't be compared between polymorphs. The Xe–O contacts stop at 4.262 Å, and the next is at 4.406 Å. The Ti–Xe contacts stop at 5.895 Å, and the next is at 6.228 Å. The Xe–Xe contacts stop at 4.575 Å, and the next is at 5.999 Å.

## Optical properties of TiXeO3 in polymorph S15

It is one ordered structure, in space group P1.

#### Set-up

The cell has 60 atoms, and these vectors in Å, which fix the axes x, y and z and all fractional coordinates: a₁ = (7.4184, 0.0004, 0.0005); a₂ = (-0.0037, 8.9649, -0.0005); a₃ = (-0.8799, -3.0932, 21.1425). The ground state is that of r²SCAN+rVV10 in VASP, at 600 eV on a 3×2×1 mesh, with 456 valence electrons. No Hubbard U is added. The spins are in the lowest collinear order that was found for a cell of 60 atoms, with all parallel.

```
       N       E                     dE             d eps       ncg     rms          rms(c)
DAV:   1     0.845970534435E+04    0.84597E+04   -0.20836E+05  5250   0.163E+03
DAV:   2     0.115297451125E+04   -0.73067E+04   -0.68828E+04  8085   0.896E+02
DAV:   3    -0.776214406794E+03   -0.19292E+04   -0.18523E+04  9255   0.568E+02
DAV:   4    -0.104931348309E+04   -0.27310E+03   -0.26429E+03  9210   0.237E+02
DAV:   5    -0.108009549848E+04   -0.30782E+02   -0.30028E+02  9465   0.812E+01
DAV:   6    -0.108457876888E+04   -0.44833E+01   -0.43767E+01  9135   0.239E+01    0.614E+01
DAV:   7    -0.813158439638E+03    0.27142E+03   -0.85191E+01  8715   0.550E+01    0.370E+01
DAV:   8    -0.798444845835E+03    0.14714E+02   -0.31801E+02  9180   0.723E+01    0.410E+01
DAV:   9    -0.788352762947E+03    0.10092E+02   -0.87698E+01  8985   0.741E+01    0.134E+01
DAV:  10    -0.792890184317E+03   -0.45374E+01   -0.28344E+01  9375   0.195E+01    0.172E+01
DAV:  11    -0.786484095081E+03    0.64061E+01   -0.10804E+01  9240   0.207E+01    0.485E+00
DAV:  12    -0.786479840294E+03    0.42548E-02   -0.28273E+00  9480   0.783E+00    0.206E+00
DAV:  13    -0.786539522765E+03   -0.59682E-01   -0.40746E-01  8880   0.270E+00    0.145E+00
DAV:  14    -0.786528063927E+03    0.11459E-01   -0.59642E-02  9450   0.169E+00    0.761E-01
DAV:  15    -0.786517635573E+03    0.10428E-01   -0.54418E-02  8970   0.128E+00    0.413E-01
DAV:  16    -0.786518146732E+03   -0.51116E-03   -0.15908E-02  9045   0.546E-01    0.494E-01
DAV:  17    -0.786511621766E+03    0.65250E-02   -0.79749E-03  9525   0.670E-01    0.129E-01
DAV:  18    -0.786509917233E+03    0.17045E-02   -0.30973E-03  8550   0.231E-01    0.107E-01
DAV:  19    -0.786509617510E+03    0.29972E-03   -0.20532E-03  9435   0.302E-01    0.181E-01
DAV:  20    -0.786508866759E+03    0.75075E-03   -0.10314E-03  8730   0.191E-01    0.721E-02
DAV:  21    -0.786508649008E+03    0.21775E-03   -0.85914E-04  8160   0.112E-01    0.225E-02
DAV:  22    -0.786508603472E+03    0.45536E-04   -0.12658E-04  5430   0.486E-02    0.173E-02
DAV:  23    -0.786508547438E+03    0.56034E-04   -0.59873E-05  4905   0.467E-02    0.202E-02
DAV:  24    -0.786508514641E+03    0.32797E-04   -0.63142E-05  4590   0.450E-02    0.123E-02
DAV:  25    -0.786508498266E+03    0.16375E-04   -0.27544E-05  4005   0.270E-02
   1 F= -.78650850E+03 E0= -.78650850E+03  d E =-.117712E-23  mag=    12.0011
```

Its density was then held while many empty bands were found on other meshes. ε₂ is the sum of the squared dipoles of all the vertical transitions at each energy, broadened by Gaussians of 0.1 eV, since tetrahedra need too much memory in so large a cell. This treats electrons and holes as independent, so it has no excitons, no local fields and no transitions that need a phonon. These are the optical run's main settings.

```
ENCUT = 600
NBANDS = 620
ISMEAR = 0
SIGMA = 0.1
ISPIN = 2
METAGGA = R2SCAN
LUSE_VDW = True
BPARAM = 11.95
CPARAM = 0.0093
ICHARG = 11
LOPTICS = True
OMEGAMAX = 120
NEDOS = 12001
CSHIFT = 1e-06
```

#### Convergence

On the 2×2×1 mesh VASP's real part begins with the static tensor:

```
  frequency dependent      REAL DIELECTRIC FUNCTION (independent particle, no local field effects) density-density
     E(ev)        X           Y           Z
    0.000000    2.994597    3.613959    2.780019
```

On the 3×3×1 mesh VASP's real part begins with the static tensor:

```
  frequency dependent      REAL DIELECTRIC FUNCTION (independent particle, no local field effects) density-density
     E(ev)        X           Y           Z
    0.000000    2.976733    3.610840    2.780774
```

| Mesh | Distinct points | Bands | Complete to (eV) | Least direct gap (eV) | ε₁(0) along x | Along y | Along z | Mean |
| --- | --- | --- | --- | --- | --- | --- | --- | --- |
| 2×2×1 | 4 | 660 | 25.67 | 2.271 | 2.994 | 3.614 | 2.780 | 3.129 |
| 3×3×1 | 5 | 660 | 25.6 | 2.271 | 2.977 | 3.611 | 2.781 | 3.123 |

A run is complete up to its top band's lowest level, measured from the valence top. VASP rounds the number of bands up to suit its processors, so two meshes can have unlike numbers. The finer mesh is the one used from here on. As a check, the static limit was also summed directly from the dipoles at the mesh's points, as ε = 1 + (8π e²/V) Σ w r²/ΔE, where r² is the squared dipole as a mean over x, y and z, with e² = 14.400 eV Å, V = 1406.07 Å³ and w each point's weight with its spins. That gives 3.123, against 3.123 from VASP. Up to 23 eV, where both runs are complete, this sum is 3.057 on the coarser mesh and 3.050 on the finer. The table shows how this sum and the oscillator strengths build up with the transitions' energy.

| Up to (eV) | ε₁(0) so far | Electrons' worth of strength |
| --- | --- | --- |
| 3 | 1.000 | 0.00 |
| 4 | 1.034 | 0.49 |
| 5 | 1.273 | 5.60 |
| 6 | 1.590 | 15.22 |
| 7 | 1.726 | 21.06 |
| 8 | 1.921 | 32.50 |
| 9 | 2.129 | 47.70 |
| 10 | 2.350 | 68.23 |
| 12 | 2.650 | 104.58 |
| 14 | 2.796 | 129.28 |
| 16 | 2.881 | 148.80 |
| 18 | 2.946 | 167.64 |
| 20 | 2.997 | 186.38 |
| 22 | 3.035 | 203.50 |
| 24 | 3.061 | 217.48 |
| 26 | 3.078 | 228.65 |
| 28 | 3.089 | 236.64 |
| 30 | 3.093 | 240.22 |
| all | 3.123 | 285.00 |

A complete set of bands would give about the cell's 456 electrons, so 171 are missing, all in transitions above 25.6 eV. One electron's strength at the energy ΔE adds (4π e² ħ²/mV)/ΔE² = 0.98 eV²/ΔE² to the static permittivity. So the permittivity here is too low, by at most 171 × 0.98/25.6² = 0.26, and by less as far as those transitions lie higher.

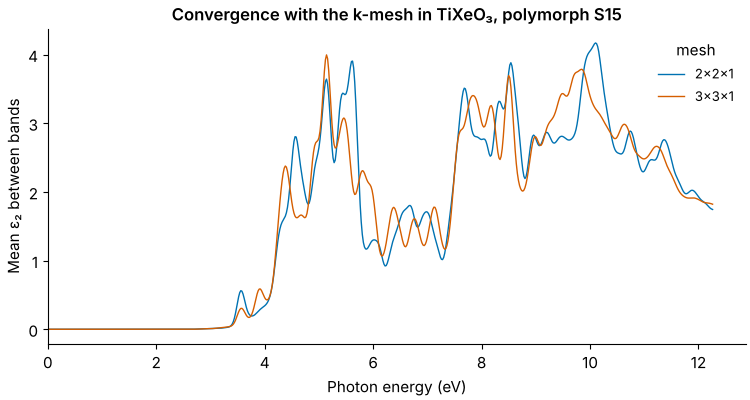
The mean ε₂ of transitions between bands on each k-mesh, as calculated, with no shift and no further smoothing.

#### The gap

The band edges were sought on the finer mesh and in a further run at the held density, at Γ and at the band edges' own points. These are VASP's levels in eV round the gap, where the edges and the least direct gap lie.

```
 spin component 1
 k-point     1 :       0.0000    0.0000    0.0000
  band No.  band energies     occupation
    233      -1.3214      1.00000
    234      -1.2961      1.00000
    235       0.9752      0.00000
    236       1.1816      0.00000
```

So r²SCAN+rVV10 has the valence top at Γ, spin 1 and the conduction bottom at Γ, spin 1, and its gap is 0.9752 − (-1.2961) = 2.271 eV. The least direct gap is 2.271 eV, at Γ, spin 1.

A semilocal functional tends to make gaps too narrow, so the levels were calculated again in the hybrid HSE06. A gap needs fewer k-points than a spectrum does. It was run at 500 eV on a 2×2×1 mesh, with the band edges' own points added at no weight where the mesh lacks them. r²SCAN was run first with the same settings and no rVV10, to give the starting orbitals and a gap to compare with.

```
 spin component 1
 k-point     1 :       0.0000    0.0000    0.0000
  band No.  band energies     occupation
    233      -1.3344      1.00000
    234      -1.3102      1.00000
    235       0.9848      0.00000
    236       1.1949      0.00000
 k-point     2 :       0.5000    0.0000    0.0000
  band No.  band energies     occupation
    233      -1.3388      1.00000
    234      -1.3349      1.00000
    235       1.3473      0.00000
    236       1.3508      0.00000
 k-point     3 :       0.0000    0.5000    0.0000
  band No.  band energies     occupation
    233      -1.3402      1.00000
    234      -1.3177      1.00000
    235       0.9904      0.00000
    236       0.9913      0.00000
 k-point     4 :       0.5000    0.5000    0.0000
  band No.  band energies     occupation
    233      -1.3454      1.00000
    234      -1.3401      1.00000
    235       1.3611      0.00000
    236       1.3615      0.00000
 spin component 2
 k-point     1 :       0.0000    0.0000    0.0000
  band No.  band energies     occupation
    221      -1.8484      1.00000
    222      -1.8445      1.00000
    223       0.9848      0.00000
    224       1.1948      0.00000
 k-point     2 :       0.5000    0.0000    0.0000
  band No.  band energies     occupation
    221      -1.9584      1.00000
    222      -1.9394      1.00000
    223       1.3473      0.00000
    224       1.3508      0.00000
 k-point     3 :       0.0000    0.5000    0.0000
  band No.  band energies     occupation
    221      -1.9401      1.00000
    222      -1.9083      1.00000
    223       0.9904      0.00000
    224       0.9913      0.00000
 k-point     4 :       0.5000    0.5000    0.0000
  band No.  band energies     occupation
    221      -1.9392      1.00000
    222      -1.9214      1.00000
    223       1.3611      0.00000
    224       1.3615      0.00000
```

Its gap is 0.9848 − (-1.3102) = 2.295 eV, and its least direct gap among these few points 2.295 eV. The hybrid then took these settings and cycles.

```
ENCUT = 500
NBANDS = 285
ISPIN = 2
GGA = PE
LHFCALC = True
HFSCREEN = 0.20787
PRECFOCK = Fast
```

```
       N       E                     dE             d eps       ncg     rms          rms(c)
DAV:   1    -0.508227278818E+03   -0.50823E+03   -0.11227E+01  7035   0.205E+01    0.726E+00
DAV:   2    -0.508083997738E+03    0.14328E+00   -0.73371E-01  8325   0.472E+00    0.557E+00
DAV:   3    -0.508008304421E+03    0.75693E-01   -0.28715E-01  8595   0.288E+00    0.426E+00
DAV:   4    -0.508003638533E+03    0.46659E-02   -0.48175E-02  8355   0.118E+00    0.322E+00
DAV:   5    -0.507989783769E+03    0.13855E-01   -0.20110E-02  7380   0.589E-01    0.235E+00
DAV:   6    -0.507986245624E+03    0.35381E-02   -0.10925E-02  6480   0.373E-01    0.172E+00
DAV:   7    -0.507984780687E+03    0.14649E-02   -0.20534E-03  4005   0.279E-01    0.129E+00
DAV:   8    -0.507983878103E+03    0.90258E-03   -0.16023E-03  3915   0.225E-01    0.959E-01
DAV:   9    -0.507983475393E+03    0.40271E-03   -0.10924E-03  3180   0.246E-01
   1 F= -.50798348E+03 E0= -.50798348E+03  d E =-.156634E-12  mag=    12.0000
```

These are its levels at every point that was run.

```
 spin component 1
 k-point     1 :       0.0000    0.0000    0.0000
  band No.  band energies     occupation
    233      -2.3042      1.00000
    234      -2.2990      1.00000
    235       1.5117      0.00000
    236       1.7419      0.00000
 k-point     2 :       0.5000    0.0000    0.0000
  band No.  band energies     occupation
    233      -2.3733      1.00000
    234      -2.3623      1.00000
    235       1.9325      0.00000
    236       1.9360      0.00000
 k-point     3 :       0.0000    0.5000    0.0000
  band No.  band energies     occupation
    233      -2.3827      1.00000
    234      -2.3376      1.00000
    235       1.5231      0.00000
    236       1.5240      0.00000
 k-point     4 :       0.5000    0.5000    0.0000
  band No.  band energies     occupation
    233      -2.3770      1.00000
    234      -2.3576      1.00000
    235       1.9113      0.00000
    236       1.9117      0.00000
 spin component 2
 k-point     1 :       0.0000    0.0000    0.0000
  band No.  band energies     occupation
    221      -2.3058      1.00000
    222      -2.3019      1.00000
    223       1.5117      0.00000
    224       1.7418      0.00000
 k-point     2 :       0.5000    0.0000    0.0000
  band No.  band energies     occupation
    221      -2.4359      1.00000
    222      -2.4167      1.00000
    223       1.9325      0.00000
    224       1.9359      0.00000
 k-point     3 :       0.0000    0.5000    0.0000
  band No.  band energies     occupation
    221      -2.4052      1.00000
    222      -2.3798      1.00000
    223       1.5231      0.00000
    224       1.5241      0.00000
 k-point     4 :       0.5000    0.5000    0.0000
  band No.  band energies     occupation
    221      -2.4160      1.00000
    222      -2.3981      1.00000
    223       1.9113      0.00000
    224       1.9117      0.00000
```

The valence top lies at Γ in spin 1 and the conduction bottom at Γ in spin 1, so the gap is 1.5117 − (-2.2990) = 3.811 eV. Among these points the least direct gap is 3.811 eV, at Γ. At the same settings the hybrid thus changes the gap by +1.516 eV. Those settings, with no rVV10, a lower cutoff and fewer points, take the gap from r²SCAN+rVV10's 2.271 to 2.295 eV, which no error bar here covers. Against the gap of the spectrum's own bands, HSE06's lies 3.8107 − 2.2713 = 1.5394 eV higher. Moving all their empty levels up by that puts their least direct gap at 2.271 + 1.539 = 3.81 eV.

These are the gaps within each spin, from the levels of those two runs.

| Spin | r²SCAN (eV) | HSE06 (eV) | Change |
| --- | --- | --- | --- |
| 1 | 2.295 | 3.811 | +1.516 |
| 2 | 2.829 | 3.814 | +0.985 |

So one shift doesn't suit every transition. The table of error bars also has the values with all of them moved by 0.985 eV, which shows what that could do to the permittivity and index, and doesn't apply to the edge.

For an error bar both were run again on a 2×1×1 mesh. First r²SCAN, then HSE06:

```
 spin component 1
 k-point     1 :       0.0000    0.0000    0.0000
  band No.  band energies     occupation
    233      -1.3425      1.00000
    234      -1.3173      1.00000
    235       1.0076      0.00000
    236       1.2121      0.00000
```

```
 spin component 1
 k-point     1 :       0.0000    0.0000    0.0000
  band No.  band energies     occupation
    233      -2.2951      1.00000
    234      -2.2906      1.00000
    235       1.5365      0.00000
    236       1.7634      0.00000
```

Here the gaps are 1.0076 − (-1.3173) = 2.325 eV and 1.5365 − (-2.2906) = 3.827 eV, so the hybrid's change is +1.502 eV. HSE06's gaps on the two meshes differ by |3.8107 − 3.8271| = 0.0164 eV.

Spin–orbit coupling was left out, since no p, d or f shell of arsenic or a heavier element makes up 5% of either band edge.

#### Which transitions are allowed

A transition's oscillator strength along an axis is f = ΔE |r|² / (ħ²/2m), with r the dipole between its two states, read from VASP's file WAVEDER. It is added up over degenerate levels, for one spin. ħ²/2m is 3.810 eV Å². Here and below, physical constants are CODATA's. V1 is the highest filled band and C1 the lowest empty one. Here a transition counts as allowed if f reaches 0.05 along some axis, as forbidden if it stays under 0.001, and as weak in between. These are the lowest at the points of the further run, among those from at most the 11 highest filled bands to at most the 7 lowest empty ones, with r²SCAN+rVV10's own energies.

At Γ:

| ΔE (eV) | Spin | From | To | r² along x, y, z (Å²) | f along x | f along y | f along z | Kind |
| --- | --- | --- | --- | --- | --- | --- | --- | --- |
| 2.271 | 1 | V1 (O p 97%) | C1 (Ti d 98%) | 0.0000, 0.0000, 0.0000 | 0.0000 | 0.0000 | 0.0000 | forbidden |
| 2.297 | 1 | V2 (O p 93%) | C1 (Ti d 98%) | 0.0000, 0.0000, 0.0000 | 0.0000 | 0.0000 | 0.0000 | forbidden |
| 2.310 | 1 | V3 (O p 95%) | C1 (Ti d 98%) | 0.0000, 0.0000, 0.0000 | 0.0000 | 0.0000 | 0.0000 | forbidden |
| 2.321 | 1 | V4 (O p 96%) | C1 (Ti d 98%) | 0.0000, 0.0000, 0.0000 | 0.0000 | 0.0000 | 0.0000 | forbidden |
| 2.347 | 1 | V5 (O p 96%) | C1 (Ti d 98%) | 0.0000, 0.0000, 0.0000 | 0.0000 | 0.0000 | 0.0000 | forbidden |
| 2.350 | 1 | V6 (O p 95%) | C1 (Ti d 98%) | 0.0000, 0.0000, 0.0000 | 0.0000 | 0.0000 | 0.0000 | forbidden |
| 2.364 | 1 | V7 (O p 97%) | C1 (Ti d 98%) | 0.0000, 0.0000, 0.0000 | 0.0000 | 0.0000 | 0.0000 | forbidden |
| 2.385 | 1 | V8 (O p 96%) | C1 (Ti d 98%) | 0.0000, 0.0000, 0.0000 | 0.0000 | 0.0000 | 0.0000 | forbidden |
| 2.389 | 1 | V9 (O p 96%) | C1 (Ti d 98%) | 0.0000, 0.0000, 0.0000 | 0.0000 | 0.0000 | 0.0000 | forbidden |
| 2.425 | 1 | V10 (O p 95%) | C1 (Ti d 98%) | 0.0000, 0.0000, 0.0000 | 0.0000 | 0.0000 | 0.0000 | forbidden |
| 2.460 | 1 | V11 (O p 92%) | C1 (Ti d 98%) | 0.0000, 0.0000, 0.0000 | 0.0000 | 0.0000 | 0.0000 | forbidden |
| 2.478 | 1 | V1 (O p 97%) | C2+3+4+5 (Ti d 91%) | 0.0000, 0.0000, 0.0000 | 0.0000 | 0.0000 | 0.0000 | forbidden |

The lowest transition, at Γ, goes from O p 97% to Ti d 98%. It is forbidden. None of the transitions listed is allowed.

#### The spectrum

These are rows of VASP's imaginary part, every 0.1 eV and then every 0.5, on the 3×3×1 mesh, from just under the gap, before any shift.

```
  frequency dependent IMAGINARY DIELECTRIC FUNCTION (independent particle, no local field effects) density-density
     E(ev)      X         Y         Z
    2.000000    0.000000    0.000000    0.000000
    2.100000    0.000000    0.000000    0.000001
    2.200000    0.000005    0.000006    0.000036
    2.300000    0.000042    0.000036    0.000260
    2.400000    0.000125    0.000079    0.000591
    2.500000    0.000233    0.000192    0.001261
    2.600000    0.000216    0.000526    0.001967
    2.700000    0.000210    0.001546    0.001723
    2.800000    0.000491    0.005848    0.003080
    2.900000    0.001485    0.010379    0.011249
    3.000000    0.003174    0.007397    0.016949
    3.100000    0.006157    0.009639    0.028660
    3.200000    0.008043    0.021708    0.040917
    3.300000    0.019406    0.033588    0.043659
    3.400000    0.079811    0.046869    0.047225
    3.500000    0.476294    0.102468    0.068321
    3.600000    0.568646    0.188338    0.102849
    3.700000    0.176932    0.229187    0.110622
    3.800000    0.471183    0.337073    0.137440
    3.900000    1.041970    0.507871    0.207909
    4.000000    0.515513    0.589069    0.276143
    4.100000    0.401767    0.737806    0.327639
    4.200000    1.309075    1.545539    0.340590
    4.300000    2.547448    3.172684    0.390067
    4.400000    2.846253    3.750533    0.504982
    4.500000    1.874320    2.994155    0.703063
    4.600000    1.533760    2.620553    0.752918
    4.700000    1.180322    3.092329    0.668895
    4.800000    1.079693    3.254068    0.962961
    4.900000    1.572555    4.633680    1.596314
    5.000000    1.211825    5.781753    1.372840
    5.100000    1.110561    8.559585    1.455644
    5.200000    1.276756    7.840076    1.495283
    5.300000    1.466943    5.278681    1.214693
    5.400000    1.862909    5.806408    1.114806
    5.500000    2.635011    5.285354    1.065297
    5.600000    3.066081    2.599872    1.053983
    5.700000    3.358158    1.796875    0.911483
    5.800000    2.964783    2.752785    1.230720
    5.900000    2.192411    2.906273    1.392445
    6.000000    1.811889    2.754759    1.244683
    6.100000    1.055716    1.657961    0.960201
    6.200000    0.960422    1.493369    0.919064
    6.300000    1.897814    1.671897    1.095574
    6.400000    2.367010    1.268750    1.554641
    6.500000    1.441434    1.388418    1.516900
    6.600000    0.928024    1.164269    1.510490
    6.700000    1.072114    1.723421    1.663083
    6.800000    1.193088    1.915805    1.560504
    6.900000    0.966730    1.632141    1.217752
    7.000000    1.402224    2.012495    0.695898
    7.100000    2.324859    1.887404    1.025861
    7.200000    1.918085    1.153540    1.619910
    7.300000    1.389142    0.779551    1.343859
    7.400000    1.697375    1.208657    1.323541
    7.500000    2.298586    2.750644    1.768938
    7.600000    2.378960    3.991672    2.227736
    7.700000    1.833749    4.683126    2.625594
    7.800000    2.261661    5.251299    2.644869
    7.900000    2.496219    4.349024    3.129336
    8.000000    1.847940    3.932058    3.287544
    8.100000    1.673600    4.104128    3.459929
    8.200000    1.932866    4.132416    3.527407
    8.300000    2.349862    2.659060    2.681125
    8.400000    2.930536    2.805244    2.737801
    8.500000    3.006573    4.438229    3.623931
    8.600000    2.198813    3.559764    2.617983
    8.700000    1.729522    2.659621    1.855521
    8.800000    1.509582    2.867644    1.892303
    8.900000    1.764079    3.202454    2.574424
    9.000000    2.598936    2.675418    3.105355
    9.100000    2.446292    2.335964    3.347544
    9.200000    2.513959    2.657875    3.650375
    9.300000    3.252562    2.825718    3.054470
    9.400000    3.542727    3.042887    3.154821
    9.500000    3.294303    3.737769    3.260811
    9.600000    3.184831    4.223519    2.847498
    9.700000    3.679254    4.567550    2.864967
    9.800000    3.682989    4.245030    3.397516
    9.900000    3.729483    3.511315    3.905264
   10.000000    3.607894    2.709075    3.875224
   10.100000    3.157376    2.432300    4.062692
   10.200000    2.904326    2.373845    4.032387
   10.300000    2.884616    2.142400    3.842222
   10.400000    2.778219    2.041213    3.640758
   10.500000    2.709130    2.223152    3.474657
   10.600000    3.130722    2.516223    3.227192
   10.700000    3.109811    2.589802    3.054990
   10.800000    2.766455    2.465903    2.717597
   10.900000    2.519933    2.640745    2.435918
   11.000000    2.350338    2.671488    2.437984
   11.100000    2.579811    2.637460    2.431300
   11.200000    2.967376    2.657999    2.361908
   11.300000    2.971492    2.629549    2.257053
   11.400000    2.750028    2.376613    2.109200
   11.500000    2.485285    2.170133    2.092109
   11.600000    2.156124    2.000543    2.076860
   11.700000    1.982442    1.851667    2.030304
   11.800000    2.073231    1.790844    1.871875
   11.900000    2.149183    1.721800    1.864043
   12.000000    2.058290    1.604023    1.995331
   12.100000    1.947226    1.529340    2.061192
   12.200000    1.915975    1.596646    1.981466
   12.500000    1.521348    1.700346    1.756176
   13.000000    1.419500    1.388315    1.743537
   13.500000    1.211061    1.134200    1.335330
   14.000000    1.096120    1.197910    0.926403
   14.500000    0.906649    0.999986    0.913842
   15.000000    0.944729    0.952851    0.812522
   15.500000    1.473338    0.983814    1.511412
   16.000000    0.857801    0.970689    0.748930
   16.500000    0.886642    0.941468    0.828262
   17.000000    0.834075    1.082635    0.757388
   17.500000    0.743439    0.891736    0.723152
   18.000000    0.845829    0.905174    0.680952
   18.500000    0.706740    0.739814    0.662579
   19.000000    0.736200    0.942512    0.698382
   19.500000    0.686831    1.029011    0.726646
   20.000000    0.627984    0.834469    0.643911
   20.500000    0.573079    0.622405    0.616761
   21.000000    0.600614    0.666467    0.802524
   21.500000    0.669067    0.481214    0.584133
   22.000000    0.698072    0.495424    0.554537
   22.500000    0.548385    0.530447    0.558761
   23.000000    0.464850    0.420145    0.449945
```

Every transition under 30 eV was moved up by the 1.539 eV that brings the gap to HSE06's, with its dipole kept, and ε₁ was found again. That takes the mean static permittivity from 3.12 to 2.78, with principal values from 2.52 to 3.17.

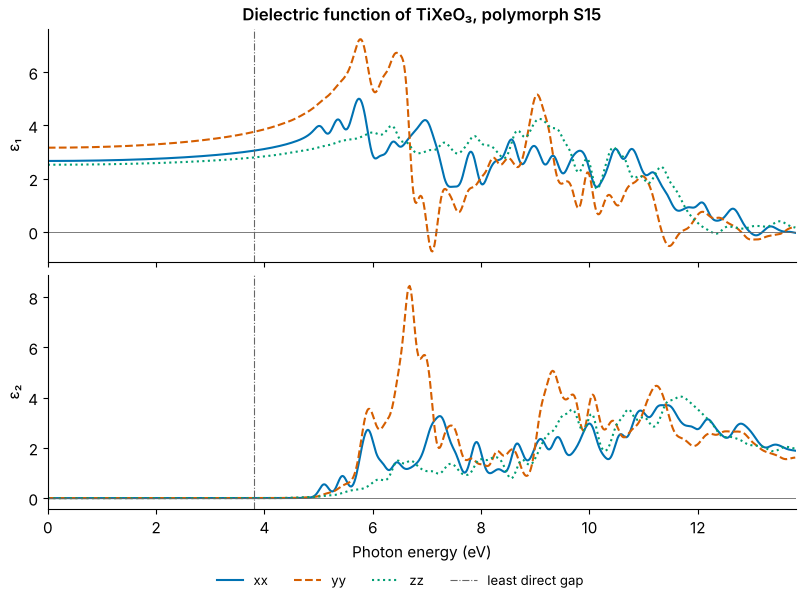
The real (top) and imaginary (bottom) diagonal parts of the dielectric tensor from independent transitions in r²SCAN+rVV10, moved up by 1.54 eV to HSE06's gap, smoothed by 0.05 eV.

The table gives the tensor that results, in the axes above, each value as a mean over 0.02 eV. The complex index is n + ik = √ε, the absorption coefficient is α = 4πk/λ, and the reflectance face on is |(√ε − 1)/(√ε + 1)|². In the table n, k and α are those of the mean of the tensor's diagonal, and R is the mean over its three principal polarisations.

| Energy (eV) | ε₁ xx | ε₁ yy | ε₁ zz | ε₁ xy | ε₁ xz | ε₁ yz | ε₂ xx | ε₂ yy | ε₂ zz | ε₂ xy | ε₂ xz | ε₂ yz | n | k | α (1/µm) | R (%) |
| --- | --- | --- | --- | --- | --- | --- | --- | --- | --- | --- | --- | --- | --- | --- | --- | --- |
| 0.0 | 2.67 | 3.16 | 2.52 | -0.03 | -0.01 | 0.01 | 0.00 | 0.00 | 0.00 | 0.00 | 0.00 | 0.00 | 1.669 | 0.000 | 0.00 | 6.3 |
| 0.5 | 2.67 | 3.17 | 2.53 | -0.03 | -0.01 | 0.01 | 0.00 | 0.00 | 0.00 | 0.00 | 0.00 | 0.00 | 1.670 | 0.000 | 0.00 | 6.3 |
| 1.0 | 2.68 | 3.19 | 2.54 | -0.03 | -0.01 | 0.01 | 0.00 | 0.00 | 0.00 | 0.00 | 0.00 | 0.00 | 1.675 | 0.000 | 0.00 | 6.4 |
| 1.5 | 2.71 | 3.23 | 2.56 | -0.03 | -0.01 | 0.01 | 0.00 | 0.00 | 0.00 | 0.00 | 0.00 | 0.00 | 1.683 | 0.000 | 0.00 | 6.5 |
| 2.0 | 2.75 | 3.29 | 2.59 | -0.03 | -0.01 | 0.01 | 0.00 | 0.00 | 0.00 | 0.00 | 0.00 | 0.00 | 1.695 | 0.000 | 0.00 | 6.6 |
| 2.5 | 2.80 | 3.37 | 2.62 | -0.03 | -0.01 | 0.01 | 0.00 | 0.00 | 0.00 | 0.00 | 0.00 | 0.00 | 1.712 | 0.000 | 0.00 | 6.9 |
| 2.9 | 2.86 | 3.46 | 2.66 | -0.03 | -0.01 | 0.01 | 0.00 | 0.00 | 0.00 | 0.00 | 0.00 | 0.00 | 1.730 | 0.000 | 0.00 | 7.1 |
| 3.0 | 2.87 | 3.48 | 2.67 | -0.03 | -0.01 | 0.01 | 0.00 | 0.00 | 0.00 | 0.00 | 0.00 | 0.00 | 1.735 | 0.000 | 0.00 | 7.2 |
| 3.1 | 2.89 | 3.51 | 2.69 | -0.03 | -0.01 | 0.01 | 0.00 | 0.00 | 0.00 | 0.00 | 0.00 | 0.00 | 1.740 | 0.000 | 0.00 | 7.3 |
| 3.2 | 2.91 | 3.54 | 2.70 | -0.03 | -0.01 | 0.01 | 0.00 | 0.00 | 0.00 | 0.00 | 0.00 | 0.00 | 1.746 | 0.000 | 0.00 | 7.4 |
| 3.3 | 2.93 | 3.57 | 2.71 | -0.03 | -0.01 | 0.01 | 0.00 | 0.00 | 0.00 | 0.00 | 0.00 | 0.00 | 1.752 | 0.000 | 0.00 | 7.4 |
| 3.4 | 2.95 | 3.60 | 2.73 | -0.03 | -0.01 | 0.01 | 0.00 | 0.00 | 0.00 | 0.00 | 0.00 | 0.00 | 1.758 | 0.000 | 0.00 | 7.5 |
| 3.5 | 2.97 | 3.63 | 2.74 | -0.03 | -0.01 | 0.01 | 0.00 | 0.00 | 0.00 | 0.00 | 0.00 | 0.00 | 1.765 | 0.000 | 0.00 | 7.6 |
| 3.6 | 3.00 | 3.67 | 2.76 | -0.03 | -0.01 | 0.01 | 0.00 | 0.00 | 0.00 | 0.00 | 0.00 | 0.00 | 1.773 | 0.000 | 0.00 | 7.7 |
| 3.7 | 3.02 | 3.71 | 2.78 | -0.03 | -0.01 | 0.01 | 0.00 | 0.00 | 0.00 | 0.00 | 0.00 | 0.00 | 1.780 | 0.000 | 0.00 | 7.8 |
| 3.8 | 3.05 | 3.76 | 2.80 | -0.03 | -0.01 | 0.01 | 0.00 | 0.00 | 0.00 | 0.00 | 0.00 | 0.00 | 1.789 | 0.000 | 0.00 | 8.0 |
| 3.9 | 3.08 | 3.80 | 2.82 | -0.04 | -0.01 | 0.01 | 0.00 | 0.00 | 0.00 | 0.00 | 0.00 | 0.00 | 1.798 | 0.000 | 0.00 | 8.1 |
| 4.0 | 3.11 | 3.85 | 2.84 | -0.04 | -0.01 | 0.01 | 0.00 | 0.00 | 0.00 | 0.00 | 0.00 | 0.00 | 1.808 | 0.000 | 0.00 | 8.2 |
| 4.1 | 3.15 | 3.91 | 2.86 | -0.04 | -0.01 | 0.01 | 0.00 | 0.00 | 0.00 | 0.00 | 0.00 | 0.00 | 1.819 | 0.000 | 0.01 | 8.4 |
| 4.2 | 3.19 | 3.97 | 2.89 | -0.04 | -0.01 | 0.01 | 0.00 | 0.00 | 0.00 | 0.00 | 0.00 | 0.00 | 1.830 | 0.000 | 0.01 | 8.6 |
| 4.3 | 3.24 | 4.04 | 2.92 | -0.04 | -0.01 | 0.01 | 0.00 | 0.00 | 0.00 | 0.00 | 0.00 | 0.00 | 1.843 | 0.001 | 0.02 | 8.7 |
| 4.4 | 3.29 | 4.11 | 2.95 | -0.04 | -0.01 | 0.01 | 0.00 | 0.01 | 0.01 | 0.00 | 0.00 | 0.00 | 1.858 | 0.002 | 0.07 | 9.0 |
| 4.5 | 3.35 | 4.19 | 2.98 | -0.04 | -0.01 | 0.01 | 0.00 | 0.01 | 0.02 | 0.00 | 0.00 | 0.00 | 1.872 | 0.002 | 0.11 | 9.2 |
| 4.6 | 3.42 | 4.28 | 3.02 | -0.04 | -0.01 | 0.01 | 0.01 | 0.01 | 0.02 | 0.00 | 0.00 | 0.00 | 1.890 | 0.003 | 0.14 | 9.4 |
| 4.7 | 3.50 | 4.39 | 3.05 | -0.04 | -0.02 | 0.01 | 0.01 | 0.02 | 0.04 | 0.00 | 0.00 | 0.00 | 1.910 | 0.005 | 0.26 | 9.7 |
| 4.8 | 3.61 | 4.51 | 3.08 | -0.04 | -0.02 | 0.01 | 0.01 | 0.03 | 0.04 | 0.00 | 0.00 | 0.00 | 1.932 | 0.007 | 0.36 | 10.0 |
| 4.9 | 3.78 | 4.65 | 3.12 | -0.04 | -0.02 | 0.01 | 0.04 | 0.04 | 0.05 | 0.00 | 0.00 | 0.00 | 1.962 | 0.011 | 0.52 | 10.5 |
| 5.0 | 4.05 | 4.82 | 3.18 | -0.04 | -0.02 | 0.01 | 0.26 | 0.07 | 0.06 | 0.00 | 0.00 | 0.00 | 2.004 | 0.033 | 1.65 | 11.1 |
| 5.1 | 3.80 | 5.00 | 3.23 | -0.04 | -0.02 | 0.01 | 0.66 | 0.16 | 0.09 | 0.00 | 0.00 | 0.00 | 2.004 | 0.076 | 3.92 | 11.2 |
| 5.2 | 3.63 | 5.15 | 3.26 | -0.05 | -0.01 | 0.01 | 0.29 | 0.21 | 0.11 | 0.00 | 0.00 | -0.01 | 2.004 | 0.051 | 2.69 | 11.1 |
| 5.3 | 4.16 | 5.39 | 3.33 | -0.06 | -0.01 | 0.01 | 0.25 | 0.28 | 0.12 | 0.00 | 0.00 | 0.00 | 2.073 | 0.052 | 2.80 | 12.1 |
| 5.4 | 4.26 | 5.63 | 3.41 | -0.06 | -0.02 | 0.01 | 0.92 | 0.45 | 0.18 | -0.01 | 0.01 | -0.01 | 2.109 | 0.122 | 6.69 | 12.7 |
| 5.5 | 3.70 | 5.84 | 3.45 | -0.06 | -0.02 | 0.02 | 0.78 | 0.56 | 0.25 | -0.02 | 0.00 | -0.01 | 2.085 | 0.127 | 7.08 | 12.3 |
| 5.6 | 4.20 | 6.27 | 3.48 | -0.04 | -0.02 | 0.02 | 0.34 | 0.65 | 0.31 | -0.03 | 0.00 | -0.01 | 2.158 | 0.101 | 5.71 | 13.2 |
| 5.7 | 5.01 | 7.03 | 3.50 | -0.03 | -0.04 | 0.02 | 0.86 | 1.12 | 0.34 | -0.02 | 0.00 | 0.00 | 2.283 | 0.169 | 9.77 | 15.1 |
| 5.8 | 4.97 | 7.38 | 3.58 | -0.03 | -0.03 | 0.01 | 2.11 | 2.53 | 0.36 | -0.01 | -0.01 | 0.00 | 2.332 | 0.358 | 21.05 | 16.5 |
| 5.9 | 3.89 | 6.32 | 3.68 | -0.03 | -0.03 | 0.01 | 2.90 | 3.69 | 0.45 | 0.00 | -0.02 | -0.02 | 2.216 | 0.529 | 31.66 | 16.5 |
| 6.0 | 2.69 | 5.17 | 3.76 | -0.04 | -0.02 | 0.04 | 2.28 | 3.35 | 0.62 | 0.00 | -0.03 | -0.01 | 2.033 | 0.512 | 31.15 | 14.4 |
| 6.1 | 2.84 | 5.34 | 3.66 | -0.05 | 0.00 | 0.03 | 1.53 | 2.63 | 0.77 | 0.00 | -0.02 | 0.00 | 2.028 | 0.406 | 25.09 | 12.9 |
| 6.2 | 2.86 | 5.92 | 3.65 | -0.06 | -0.01 | 0.02 | 1.39 | 2.91 | 0.69 | -0.02 | -0.01 | -0.01 | 2.074 | 0.401 | 25.17 | 13.3 |
| 6.3 | 3.18 | 6.10 | 3.96 | -0.03 | -0.01 | 0.03 | 0.99 | 3.15 | 0.77 | -0.02 | -0.01 | 0.01 | 2.135 | 0.384 | 24.49 | 14.0 |
| 6.4 | 3.48 | 6.81 | 3.99 | -0.04 | -0.01 | 0.00 | 1.43 | 4.00 | 1.41 | 0.01 | -0.01 | -0.01 | 2.241 | 0.509 | 33.03 | 16.0 |
| 6.5 | 3.12 | 6.62 | 3.37 | -0.05 | 0.00 | 0.04 | 1.37 | 5.33 | 1.50 | -0.01 | 0.00 | -0.02 | 2.182 | 0.626 | 41.27 | 15.9 |
| 6.6 | 3.35 | 6.47 | 3.42 | -0.04 | -0.01 | 0.03 | 1.13 | 7.34 | 1.33 | -0.01 | 0.00 | 0.01 | 2.225 | 0.734 | 49.08 | 17.2 |
| 6.7 | 3.61 | 2.43 | 3.20 | -0.05 | -0.02 | 0.02 | 1.20 | 9.05 | 1.56 | 0.01 | -0.01 | 0.00 | 2.010 | 0.979 | 66.48 | 19.3 |
| 6.8 | 3.83 | 0.78 | 2.93 | -0.05 | -0.01 | 0.03 | 1.36 | 5.74 | 1.33 | 0.00 | 0.00 | 0.00 | 1.772 | 0.792 | 54.56 | 17.2 |
| 6.9 | 4.12 | 1.64 | 2.97 | -0.06 | -0.02 | 0.03 | 1.64 | 5.53 | 1.15 | 0.00 | 0.00 | 0.00 | 1.862 | 0.745 | 52.08 | 16.6 |
| 7.0 | 4.27 | 0.19 | 3.04 | -0.06 | -0.02 | 0.03 | 2.35 | 5.83 | 1.05 | -0.01 | 0.00 | 0.00 | 1.797 | 0.856 | 60.71 | 19.0 |
| 7.1 | 3.68 | -1.12 | 3.09 | -0.05 | -0.02 | 0.03 | 3.03 | 3.63 | 1.10 | 0.00 | 0.00 | 0.00 | 1.595 | 0.812 | 58.41 | 20.2 |
| 7.2 | 3.11 | 0.43 | 3.11 | -0.06 | -0.01 | 0.03 | 3.24 | 1.71 | 0.94 | 0.00 | 0.00 | 0.00 | 1.608 | 0.610 | 44.54 | 13.2 |
| 7.3 | 2.11 | 1.78 | 3.41 | -0.06 | -0.02 | 0.03 | 3.23 | 2.41 | 1.08 | -0.02 | 0.01 | 0.00 | 1.695 | 0.661 | 48.89 | 13.3 |
| 7.4 | 1.64 | 1.46 | 3.26 | -0.04 | -0.03 | 0.03 | 2.41 | 2.88 | 1.39 | 0.01 | 0.00 | 0.00 | 1.611 | 0.691 | 51.82 | 13.1 |
| 7.5 | 1.74 | 1.06 | 2.99 | -0.09 | -0.02 | 0.03 | 1.94 | 2.95 | 1.35 | 0.02 | 0.00 | 0.00 | 1.542 | 0.673 | 51.17 | 12.4 |
| 7.6 | 1.67 | 0.58 | 2.92 | -0.09 | -0.03 | 0.04 | 1.40 | 2.09 | 1.04 | -0.01 | 0.00 | 0.00 | 1.417 | 0.532 | 40.96 | 10.0 |
| 7.7 | 2.42 | 1.27 | 3.18 | -0.08 | -0.03 | 0.04 | 0.85 | 1.42 | 0.92 | -0.01 | 0.00 | 0.00 | 1.552 | 0.343 | 26.80 | 7.4 |
| 7.8 | 3.18 | 1.70 | 3.48 | -0.08 | -0.03 | 0.04 | 1.51 | 1.63 | 0.92 | 0.00 | 0.00 | 0.00 | 1.716 | 0.394 | 31.14 | 9.6 |
| 7.9 | 2.60 | 1.67 | 3.66 | -0.09 | -0.03 | 0.04 | 2.43 | 1.44 | 1.42 | 0.00 | 0.00 | 0.00 | 1.706 | 0.517 | 41.36 | 10.6 |
| 8.0 | 1.64 | 2.09 | 3.30 | -0.10 | -0.03 | 0.04 | 1.83 | 1.36 | 1.58 | 0.00 | 0.00 | 0.00 | 1.608 | 0.493 | 39.98 | 9.2 |
| 8.1 | 2.00 | 2.24 | 3.24 | -0.10 | -0.04 | 0.05 | 1.00 | 1.24 | 1.49 | 0.00 | 0.00 | 0.00 | 1.624 | 0.382 | 31.40 | 7.6 |
| 8.2 | 2.53 | 2.88 | 3.25 | -0.11 | -0.04 | 0.05 | 0.99 | 1.44 | 1.62 | 0.00 | 0.00 | 0.00 | 1.743 | 0.387 | 32.16 | 9.1 |
| 8.3 | 2.72 | 2.60 | 2.99 | -0.13 | -0.05 | 0.05 | 1.18 | 2.02 | 1.63 | 0.00 | 0.00 | 0.00 | 1.728 | 0.466 | 39.21 | 9.9 |
| 8.4 | 2.73 | 2.52 | 2.73 | -0.15 | -0.05 | 0.06 | 1.06 | 1.61 | 1.44 | 0.00 | 0.00 | 0.00 | 1.681 | 0.407 | 34.68 | 8.6 |
| 8.5 | 3.37 | 2.85 | 2.87 | -0.14 | -0.06 | 0.07 | 1.07 | 1.82 | 0.82 | -0.02 | 0.00 | 0.00 | 1.775 | 0.348 | 29.99 | 9.4 |
| 8.6 | 3.54 | 2.57 | 3.66 | -0.18 | -0.09 | 0.08 | 2.02 | 2.02 | 0.77 | 0.02 | 0.00 | 0.01 | 1.855 | 0.432 | 37.66 | 11.5 |
| 8.7 | 2.60 | 2.34 | 3.88 | -0.24 | -0.11 | 0.08 | 2.24 | 1.49 | 1.48 | 0.00 | -0.03 | 0.00 | 1.782 | 0.487 | 42.97 | 10.9 |
| 8.8 | 2.53 | 3.00 | 3.47 | -0.29 | -0.10 | 0.12 | 1.53 | 0.85 | 1.52 | 0.00 | -0.05 | -0.02 | 1.770 | 0.367 | 32.76 | 9.4 |
| 8.9 | 3.11 | 4.16 | 3.75 | -0.44 | -0.10 | 0.19 | 1.48 | 0.92 | 1.25 | -0.04 | -0.05 | 0.00 | 1.942 | 0.314 | 28.30 | 11.3 |
| 9.0 | 3.30 | 5.27 | 4.19 | -0.59 | -0.16 | 0.27 | 2.07 | 2.02 | 1.56 | -0.28 | -0.06 | 0.10 | 2.109 | 0.446 | 40.70 | 14.5 |
| 9.1 | 2.81 | 4.97 | 4.27 | -0.46 | -0.18 | 0.24 | 2.48 | 3.69 | 2.07 | -0.67 | -0.20 | 0.31 | 2.107 | 0.652 | 60.11 | 16.2 |
| 9.2 | 2.40 | 4.30 | 4.11 | -0.10 | -0.05 | 0.00 | 2.00 | 4.32 | 2.48 | -0.76 | -0.28 | 0.38 | 2.030 | 0.723 | 67.37 | 16.0 |
| 9.3 | 2.96 | 3.32 | 3.86 | 0.14 | 0.07 | -0.11 | 1.94 | 5.24 | 2.63 | -0.72 | -0.25 | 0.25 | 2.009 | 0.813 | 76.62 | 17.3 |
| 9.4 | 2.69 | 1.92 | 3.95 | 0.38 | 0.11 | -0.11 | 2.56 | 4.75 | 2.88 | -0.61 | -0.19 | 0.21 | 1.909 | 0.890 | 84.78 | 18.3 |
| 9.5 | 2.07 | 1.78 | 3.51 | 0.55 | 0.18 | -0.19 | 2.17 | 3.96 | 3.34 | -0.32 | -0.14 | 0.17 | 1.796 | 0.879 | 84.67 | 16.9 |
| 9.6 | 2.44 | 1.97 | 3.24 | 0.42 | 0.17 | -0.19 | 1.63 | 3.91 | 3.34 | -0.06 | -0.02 | 0.05 | 1.796 | 0.823 | 80.08 | 15.7 |
| 9.7 | 2.89 | 1.56 | 2.68 | 0.29 | 0.08 | -0.12 | 1.82 | 4.28 | 3.65 | -0.02 | -0.01 | 0.00 | 1.789 | 0.908 | 89.29 | 17.4 |
| 9.8 | 3.07 | 0.58 | 2.09 | 0.23 | 0.09 | -0.08 | 2.16 | 3.41 | 2.98 | 0.00 | -0.04 | 0.01 | 1.635 | 0.872 | 86.59 | 16.8 |
| 9.9 | 3.00 | 1.83 | 2.65 | 0.17 | 0.10 | -0.07 | 2.70 | 2.34 | 2.52 | 0.01 | 0.00 | 0.01 | 1.737 | 0.725 | 72.76 | 13.5 |
| 10.0 | 2.38 | 2.45 | 2.81 | 0.16 | 0.07 | -0.06 | 3.08 | 3.95 | 3.39 | 0.01 | 0.03 | 0.00 | 1.851 | 0.938 | 95.05 | 17.8 |
| 10.1 | 1.61 | 0.78 | 1.52 | 0.10 | 0.03 | -0.04 | 2.60 | 4.15 | 3.20 | 0.04 | 0.01 | -0.01 | 1.560 | 1.063 | 108.83 | 18.8 |
| 10.2 | 1.80 | 0.61 | 1.76 | 0.08 | 0.05 | -0.02 | 1.86 | 2.92 | 2.02 | -0.02 | -0.03 | 0.01 | 1.422 | 0.796 | 82.32 | 13.2 |
| 10.3 | 2.17 | 1.33 | 2.52 | 0.09 | 0.07 | -0.02 | 1.59 | 2.63 | 1.81 | 0.01 | 0.00 | 0.04 | 1.557 | 0.646 | 67.45 | 11.1 |
| 10.4 | 2.87 | 1.41 | 3.22 | 0.03 | 0.05 | -0.05 | 1.53 | 3.14 | 2.23 | -0.02 | 0.02 | 0.05 | 1.717 | 0.670 | 70.61 | 13.5 |
| 10.5 | 3.24 | 0.91 | 3.09 | 0.06 | 0.05 | -0.07 | 2.33 | 2.97 | 3.02 | -0.08 | -0.01 | 0.04 | 1.745 | 0.795 | 84.56 | 16.0 |
| 10.6 | 2.65 | 1.16 | 2.87 | 0.13 | 0.09 | -0.10 | 2.62 | 2.36 | 3.11 | -0.07 | 0.03 | 0.02 | 1.692 | 0.797 | 85.67 | 14.7 |
| 10.7 | 2.92 | 1.71 | 2.57 | 0.14 | 0.04 | -0.11 | 2.30 | 2.50 | 3.64 | 0.01 | 0.09 | -0.03 | 1.745 | 0.806 | 87.46 | 14.9 |
| 10.8 | 3.21 | 1.81 | 1.91 | 0.06 | -0.02 | -0.09 | 2.99 | 2.78 | 3.30 | 0.05 | 0.05 | -0.11 | 1.749 | 0.864 | 94.57 | 16.1 |
| 10.9 | 2.72 | 1.98 | 2.15 | -0.01 | -0.01 | 0.05 | 3.51 | 2.92 | 3.06 | -0.02 | 0.02 | -0.14 | 1.758 | 0.899 | 99.31 | 16.4 |
| 11.0 | 2.14 | 2.16 | 2.02 | 0.06 | -0.02 | 0.10 | 3.45 | 3.48 | 3.31 | -0.12 | 0.04 | -0.02 | 1.748 | 0.975 | 108.75 | 17.8 |
| 11.1 | 2.15 | 1.80 | 1.75 | 0.18 | -0.05 | 0.05 | 3.12 | 4.06 | 3.00 | -0.05 | 0.02 | 0.04 | 1.702 | 0.997 | 112.20 | 17.9 |
| 11.2 | 2.29 | 1.18 | 2.11 | 0.14 | -0.07 | 0.02 | 3.49 | 4.51 | 2.79 | 0.08 | -0.04 | 0.04 | 1.719 | 1.045 | 118.67 | 19.1 |
| 11.3 | 1.83 | 0.23 | 2.50 | 0.04 | -0.01 | 0.01 | 3.73 | 4.41 | 3.10 | 0.06 | -0.07 | 0.01 | 1.667 | 1.124 | 128.68 | 21.2 |
| 11.4 | 1.55 | -0.42 | 2.31 | 0.01 | -0.01 | 0.05 | 3.69 | 3.83 | 3.82 | 0.01 | -0.05 | 0.05 | 1.596 | 1.184 | 136.81 | 23.1 |
| 11.5 | 1.13 | -0.59 | 1.80 | 0.06 | 0.03 | 0.00 | 3.71 | 2.98 | 3.87 | -0.05 | -0.11 | 0.12 | 1.481 | 1.188 | 138.42 | 23.6 |
| 11.6 | 0.78 | -0.22 | 1.60 | 0.11 | 0.12 | -0.09 | 3.33 | 2.48 | 3.98 | 0.01 | -0.04 | 0.08 | 1.425 | 1.146 | 134.70 | 22.1 |
| 11.7 | 0.81 | 0.04 | 1.17 | 0.10 | 0.09 | -0.09 | 2.98 | 2.40 | 4.07 | 0.04 | 0.04 | 0.01 | 1.396 | 1.128 | 133.79 | 21.0 |
| 11.8 | 0.94 | 0.09 | 0.79 | 0.07 | 0.04 | -0.06 | 2.86 | 2.26 | 3.93 | 0.09 | 0.07 | -0.03 | 1.357 | 1.112 | 132.97 | 20.5 |
| 11.9 | 0.89 | 0.33 | 0.53 | 0.00 | -0.04 | -0.01 | 2.87 | 2.05 | 3.72 | 0.09 | 0.03 | -0.03 | 1.328 | 1.085 | 130.90 | 19.5 |
| 12.0 | 1.00 | 0.67 | 0.33 | -0.03 | 0.04 | 0.01 | 2.67 | 2.11 | 3.54 | 0.05 | -0.05 | 0.00 | 1.327 | 1.046 | 127.22 | 18.3 |
| 12.1 | 1.18 | 0.79 | 0.17 | -0.03 | 0.10 | -0.02 | 2.99 | 2.41 | 3.32 | 0.00 | 0.06 | 0.03 | 1.361 | 1.068 | 131.04 | 19.1 |
| 12.2 | 0.71 | 0.62 | 0.07 | 0.01 | 0.00 | -0.05 | 3.20 | 2.60 | 3.12 | -0.02 | 0.10 | 0.00 | 1.318 | 1.127 | 139.38 | 20.7 |
| 12.3 | 0.41 | 0.48 | -0.09 | 0.03 | -0.05 | -0.01 | 2.87 | 2.51 | 2.89 | 0.01 | 0.06 | -0.02 | 1.233 | 1.119 | 139.45 | 21.0 |
| 12.4 | 0.42 | 0.57 | -0.03 | 0.00 | -0.06 | 0.01 | 2.60 | 2.55 | 2.53 | 0.03 | 0.04 | 0.02 | 1.203 | 1.063 | 133.63 | 19.8 |
| 12.5 | 0.55 | 0.42 | 0.18 | -0.02 | -0.09 | -0.03 | 2.39 | 2.68 | 2.40 | 0.00 | 0.01 | 0.05 | 1.204 | 1.033 | 130.85 | 18.8 |
| 12.6 | 0.87 | 0.29 | 0.21 | 0.00 | -0.09 | -0.06 | 2.43 | 2.64 | 2.46 | -0.03 | -0.03 | -0.01 | 1.226 | 1.024 | 130.80 | 18.6 |
| 12.7 | 0.86 | 0.18 | 0.17 | 0.02 | -0.09 | -0.02 | 2.84 | 2.65 | 2.38 | -0.01 | -0.12 | -0.03 | 1.237 | 1.061 | 136.59 | 19.6 |
| 12.8 | 0.46 | 0.01 | 0.12 | 0.01 | 0.04 | 0.00 | 3.00 | 2.64 | 2.31 | -0.01 | -0.19 | -0.02 | 1.195 | 1.110 | 143.96 | 21.1 |
| 12.9 | 0.12 | -0.25 | 0.13 | 0.03 | 0.17 | 0.01 | 2.84 | 2.52 | 2.15 | -0.03 | -0.11 | 0.01 | 1.119 | 1.119 | 146.27 | 22.1 |
| 13.0 | -0.08 | -0.29 | 0.22 | 0.05 | 0.18 | -0.03 | 2.61 | 2.23 | 2.10 | -0.01 | 0.02 | 0.03 | 1.063 | 1.087 | 143.27 | 21.9 |
| 13.1 | -0.15 | -0.29 | 0.22 | 0.03 | 0.13 | -0.06 | 2.27 | 2.08 | 2.09 | 0.02 | 0.12 | -0.01 | 1.018 | 1.053 | 139.87 | 21.6 |
| 13.2 | 0.00 | -0.24 | 0.21 | 0.00 | 0.04 | -0.02 | 2.03 | 1.89 | 2.05 | 0.01 | 0.14 | -0.05 | 0.995 | 1.000 | 133.73 | 20.3 |
| 13.3 | 0.21 | -0.15 | 0.18 | 0.02 | -0.02 | 0.02 | 2.01 | 1.82 | 1.94 | -0.03 | 0.13 | -0.03 | 1.000 | 0.960 | 129.46 | 18.9 |
| 13.4 | 0.19 | -0.12 | 0.32 | 0.06 | -0.07 | 0.02 | 2.15 | 1.75 | 1.84 | 0.00 | 0.11 | -0.01 | 1.012 | 0.945 | 128.30 | 18.3 |
| 13.5 | 0.06 | -0.10 | 0.42 | 0.03 | -0.13 | 0.05 | 2.11 | 1.67 | 1.93 | 0.04 | 0.05 | 0.02 | 1.008 | 0.944 | 129.12 | 18.5 |
| 13.6 | 0.00 | 0.01 | 0.35 | 0.00 | -0.09 | 0.00 | 1.99 | 1.53 | 2.06 | 0.03 | -0.04 | 0.08 | 0.996 | 0.934 | 128.81 | 18.3 |
| 13.7 | 0.01 | 0.15 | 0.21 | 0.00 | -0.03 | -0.05 | 1.92 | 1.58 | 2.02 | 0.01 | -0.04 | 0.03 | 0.993 | 0.927 | 128.67 | 17.8 |
| 13.8 | -0.05 | 0.19 | 0.15 | 0.01 | -0.01 | -0.04 | 1.88 | 1.62 | 1.96 | 0.00 | -0.02 | 0.00 | 0.980 | 0.929 | 129.92 | 18.1 |
| 14.0 | -0.12 | 0.13 | 0.22 | 0.01 | 0.00 | -0.04 | 1.58 | 1.71 | 1.72 | 0.01 | -0.04 | 0.01 | 0.935 | 0.893 | 126.76 | 17.8 |
| 14.5 | 0.34 | -0.26 | 0.07 | -0.03 | -0.04 | -0.04 | 1.38 | 1.47 | 1.77 | 0.01 | -0.02 | -0.01 | 0.891 | 0.863 | 126.86 | 17.9 |
| 15.0 | -0.03 | 0.07 | -0.18 | 0.03 | 0.04 | 0.00 | 1.27 | 1.15 | 1.42 | 0.00 | -0.07 | -0.02 | 0.784 | 0.816 | 124.06 | 18.4 |
| 15.5 | 0.27 | 0.28 | 0.13 | -0.03 | 0.02 | 0.02 | 1.11 | 1.19 | 0.93 | 0.02 | -0.01 | -0.02 | 0.815 | 0.661 | 103.84 | 12.8 |
| 16.0 | 0.45 | 0.39 | 0.27 | 0.01 | 0.00 | 0.03 | 0.90 | 0.98 | 0.93 | -0.01 | -0.01 | -0.02 | 0.829 | 0.563 | 91.32 | 9.5 |
| 16.5 | 0.58 | 0.37 | 0.43 | 0.01 | 0.01 | 0.00 | 0.96 | 0.95 | 0.82 | -0.04 | 0.01 | -0.01 | 0.861 | 0.530 | 88.60 | 8.1 |
| 17.0 | 0.54 | 0.37 | 0.58 | -0.01 | -0.09 | 0.05 | 1.44 | 1.00 | 1.45 | 0.07 | 0.04 | -0.04 | 0.971 | 0.667 | 114.92 | 10.4 |
| 17.5 | 0.34 | 0.48 | 0.29 | -0.05 | -0.03 | 0.04 | 0.86 | 0.97 | 0.76 | -0.03 | -0.03 | 0.03 | 0.807 | 0.533 | 94.54 | 9.3 |
| 18.0 | 0.36 | 0.45 | 0.43 | -0.02 | -0.02 | 0.01 | 0.91 | 0.95 | 0.83 | -0.04 | -0.02 | 0.04 | 0.837 | 0.536 | 97.75 | 8.6 |
| 18.5 | 0.43 | 0.48 | 0.41 | -0.01 | 0.00 | 0.01 | 0.84 | 1.07 | 0.77 | -0.02 | -0.04 | 0.04 | 0.846 | 0.528 | 98.96 | 8.2 |
| 19.0 | 0.44 | 0.39 | 0.46 | -0.03 | 0.01 | 0.00 | 0.74 | 0.89 | 0.73 | -0.01 | -0.01 | 0.02 | 0.814 | 0.483 | 93.03 | 7.6 |
| 19.5 | 0.44 | 0.36 | 0.47 | 0.00 | 0.02 | -0.02 | 0.86 | 0.90 | 0.69 | -0.03 | -0.04 | 0.01 | 0.820 | 0.499 | 98.53 | 7.9 |
| 20.0 | 0.41 | 0.44 | 0.50 | -0.02 | 0.00 | 0.01 | 0.71 | 0.74 | 0.67 | -0.03 | -0.01 | 0.00 | 0.804 | 0.440 | 89.12 | 6.7 |
| 20.5 | 0.50 | 0.51 | 0.54 | -0.02 | -0.02 | 0.01 | 0.72 | 0.93 | 0.70 | -0.06 | -0.01 | 0.03 | 0.853 | 0.460 | 95.49 | 6.4 |
| 21.0 | 0.53 | 0.35 | 0.61 | 0.02 | -0.01 | -0.01 | 0.66 | 1.02 | 0.70 | -0.09 | -0.03 | 0.04 | 0.847 | 0.469 | 99.72 | 6.8 |
| 21.5 | 0.49 | 0.12 | 0.54 | 0.06 | 0.03 | -0.04 | 0.62 | 0.86 | 0.64 | -0.06 | -0.02 | 0.02 | 0.770 | 0.459 | 99.96 | 8.3 |
| 22.0 | 0.54 | 0.18 | 0.51 | 0.06 | 0.02 | -0.03 | 0.57 | 0.63 | 0.64 | -0.02 | 0.01 | 0.00 | 0.757 | 0.405 | 90.39 | 7.5 |
| 22.5 | 0.47 | 0.16 | 0.58 | 0.05 | 0.02 | -0.02 | 0.61 | 0.70 | 0.77 | 0.00 | 0.01 | -0.01 | 0.777 | 0.446 | 101.64 | 8.1 |
| 23.0 | 0.55 | 0.20 | 0.32 | 0.04 | 0.00 | -0.01 | 0.64 | 0.49 | 0.63 | 0.00 | -0.01 | -0.01 | 0.723 | 0.408 | 95.18 | 8.6 |
| 23.5 | 0.41 | 0.33 | 0.48 | 0.03 | 0.02 | -0.01 | 0.69 | 0.51 | 0.56 | 0.01 | 0.00 | 0.01 | 0.747 | 0.391 | 93.25 | 6.9 |
| 24.0 | 0.40 | 0.36 | 0.39 | 0.04 | 0.01 | -0.01 | 0.55 | 0.53 | 0.57 | 0.01 | 0.01 | 0.01 | 0.726 | 0.377 | 91.73 | 7.0 |
| 24.5 | 0.37 | 0.20 | 0.41 | 0.01 | 0.01 | -0.02 | 0.46 | 0.44 | 0.46 | 0.01 | 0.01 | 0.00 | 0.665 | 0.341 | 84.56 | 8.3 |
| 25.0 | 0.41 | 0.32 | 0.46 | 0.02 | 0.01 | -0.01 | 0.40 | 0.40 | 0.43 | 0.01 | 0.01 | -0.01 | 0.696 | 0.293 | 74.12 | 6.1 |

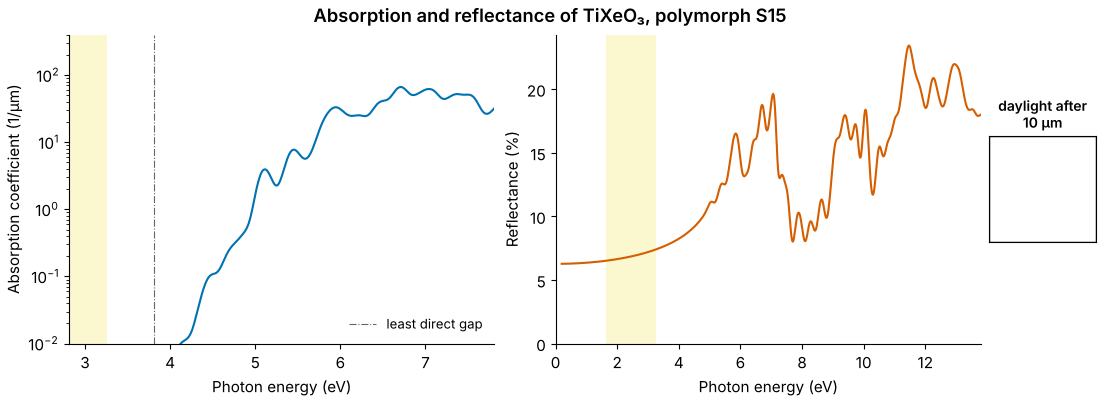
The absorption coefficient of the mean permittivity (left), and the reflectance face on as a mean over polarisations, smoothed by 0.05 eV (middle), moved up by 1.54 eV to HSE06's gap. Yellow marks the visible range. The square is the colour of daylight after 10 µm of the crystal, with no loss to reflection.

Daylight that has passed 10 µm of the crystal has the CIELAB coordinates L* 100, a* 0, b* 0, which is colourless. With no shift it has L* 100, a* -5, b* 12, which is pale yellow-green. Daylight and the eye are the CIE's standards, D65 and the observer of 1931. Excitons, which are left out, absorb below the gap, and so could colour it.

These are the most prominent peaks of the mean ε₂ between bands below 14 eV, after smoothing by 0.1 eV. The shares are those of the transitions within 0.25 eV of each, by the shells on which they start and end.

| Energy (eV) | ε₂ | Largest shares |
| --- | --- | --- |
| 5.94 | 2.03 | O p → Ti d 54% and Xe p → Ti d 28% |
| 6.68 | 3.37 | O p → Ti d 69% and Xe p → Ti d 8% |
| 9.40 | 3.26 | O p → Ti d 38% and O p → O p 32% |
| 11.34 | 3.69 | Xe p → Xe d 27%, O p → Ti d 15% and Xe p → O p 12% |

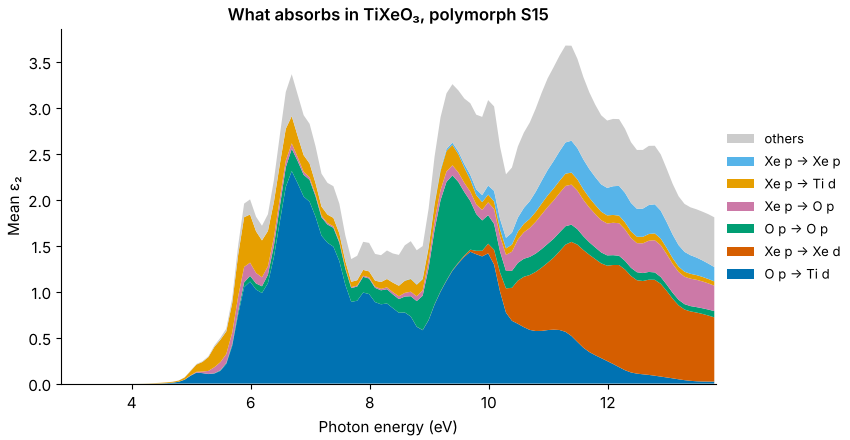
The mean ε₂, moved up by 1.54 eV to HSE06's gap, smoothed by 0.1 eV and split by the shells on which its transitions start and end. The shares are those at the coarser mesh's points, by the states' weights in the atoms' spheres.

#### Energy loss and films

A fast electron loses energy in proportion to −Im(1/ε), which peaks at a plasmon, where ε₁ passes through zero. A peak at which ε₁ stays far from zero comes from transitions between bands, and the main plasmon can lie above the range shown. Local fields, which are left out, move such peaks, and transitions above 30 eV count here only by their static part. The curve is highest near the end of its range, and isn't reliable there, since local fields can damp such a rise strongly and the calculated bands are running out.

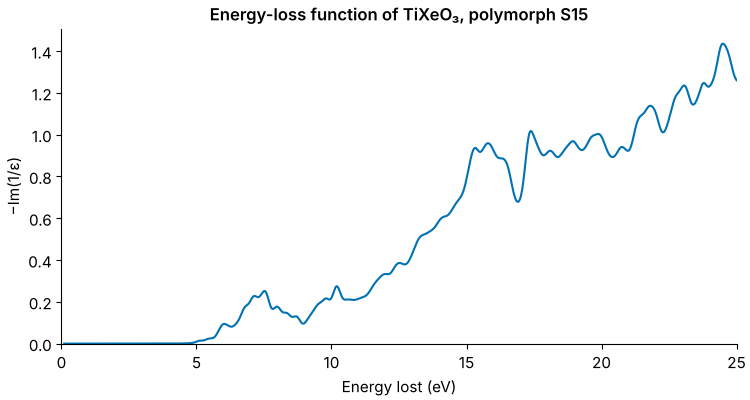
The loss function of the mean permittivity, as fast electrons would see it at small angles, moved up by 1.54 eV to HSE06's gap, smoothed by 0.1 eV.

| Peak (eV) | −Im(1/ε) | ε₁ there | ε₂ there |
| --- | --- | --- | --- |
| 7.52 | 0.25 | 1.85 | 2.02 |
| 15.80 | 0.96 | 0.27 | 0.96 |
| 24.50 | 1.44 | 0.33 | 0.45 |

A free-standing film of thickness d passes the share |(1 − r²) e^(iδ) / (1 − r² e^(2iδ))|² of the light, with r = (√ε − 1)/(√ε + 1) and δ = 2π √ε d/λ. The table gives it in %, for the mean permittivity.

| Wavelength (nm) | 50 nm | 200 nm | 1000 nm |
| --- | --- | --- | --- |
| 193 | 12.1 | 0.1 | 0.0 |
| 248 | 78.3 | 57.1 | 15.7 |
| 355 | 73.6 | 100.0 | 98.8 |
| 405 | 75.7 | 83.0 | 76.0 |
| 486 | 79.6 | 77.2 | 99.1 |
| 589 | 84.0 | 93.8 | 87.9 |
| 656 | 86.3 | 99.7 | 93.5 |
| 1064 | 93.8 | 80.3 | 94.1 |
| 1550 | 96.9 | 78.4 | 93.8 |
| 2500 | 98.8 | 86.3 | 82.1 |

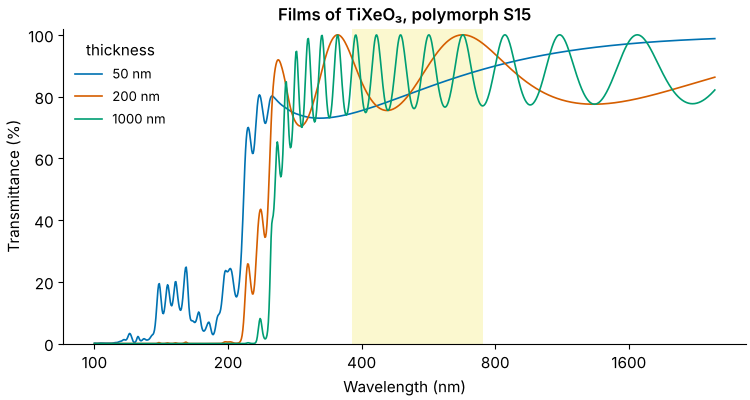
The transmittance of free-standing films of fine grains, with their interference fringes, moved up by 1.54 eV to HSE06's gap. Yellow marks the visible range.

#### Refractive index

Under the gap the principal indices are the roots of the tensor's eigenvalues, and the birefringence is the greatest less the least. The lattice's part, which lowers the index in the infrared, is left out.

| Wavelength (nm) | Least | Middle | Greatest | Mean | Birefringence |
| --- | --- | --- | --- | --- | --- |
| 355 | 1.656 | 1.723 | 1.906 | 1.761 | 0.250 |
| 405 | 1.637 | 1.697 | 1.871 | 1.735 | 0.233 |
| 486 | 1.621 | 1.675 | 1.839 | 1.712 | 0.218 |
| 589 | 1.610 | 1.660 | 1.818 | 1.696 | 0.209 |
| 656 | 1.605 | 1.654 | 1.810 | 1.690 | 0.205 |
| 1064 | 1.595 | 1.640 | 1.791 | 1.675 | 0.196 |
| 1550 | 1.591 | 1.636 | 1.785 | 1.671 | 0.193 |
| 2500 | 1.589 | 1.634 | 1.781 | 1.668 | 0.192 |
| 5000 | 1.589 | 1.633 | 1.780 | 1.667 | 0.191 |

The Abbe number is (n₅₈₉ − 1)/(n₄₈₆ − n₆₅₆) = 0.6961/0.02151 = 32. Infrared phonons and excitons, which are missing, would both lower it.

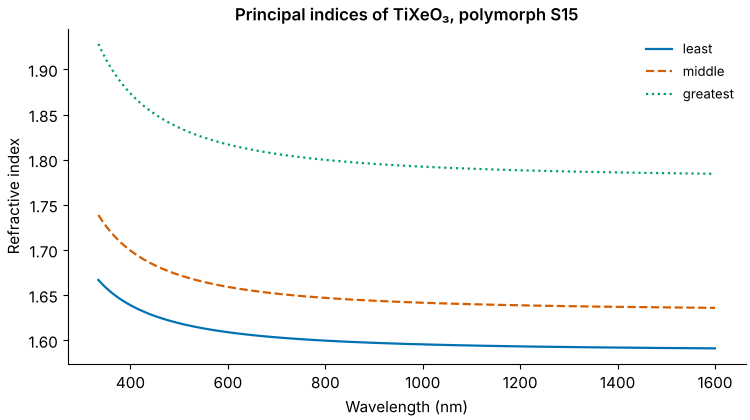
The three principal refractive indices where the crystal doesn't absorb by direct transitions, moved up by 1.54 eV to HSE06's gap. The lattice's part is left out.

Up to 2.86 eV the mean permittivity fits Sellmeier's form n² = 1.6686 + 1.1159 λ²/(λ² − 0.02857), with λ in µm, and misses by 3.0e-05 as a root mean square. From it come the group index, n − λ dn/dλ, and the dispersion of the group velocity, λ³/(2πc²) d²n/dλ². The lattice's part, which turns the dispersion negative in the infrared, is left out.

| Wavelength (nm) | Index | Group index | Dispersion (fs²/mm) |
| --- | --- | --- | --- |
| 486 | 1.714 | 1.816 | 306 |
| 589 | 1.698 | 1.763 | 223 |
| 656 | 1.692 | 1.743 | 190 |
| 1064 | 1.677 | 1.695 | 103 |
| 1550 | 1.673 | 1.681 | 68 |
| 2500 | 1.670 | 1.673 | 41 |

#### As a solar absorber

A film of thickness d with a mirror behind it absorbs the share 1 − exp(−2αd) of each energy in the standard spectrum AM1.5G (ASTM G173, 1000 W/m²), which gives its short-circuit current J. Its dark current is taken as the emission of a perfect absorber with its gap of 3.8107 eV, without spin–orbit coupling, at 300 K: J₀ = 2πq (kT)³ (x² + 2x + 2) exp(−x)/(h³c²) = 5.80e-58 mA/cm², with q the electron's charge and x the gap over kT. So a weak edge lowers the current, and isn't allowed to raise the open-circuit voltage, V = kT ln(J/J₀ + 1)/q. The efficiency is the greatest power on the diode's curve, J × V × the fill factor, over the sunlight's. All the sunlight above the gap would give 0.1 mA/cm² and 0.2%, which is Shockley and Queisser's limit. Defects, reflection and transport are left out.

| Thickness (nm) | J (mA/cm²) | Share of the light above the gap (%) | V (V) | Fill factor | Efficiency (%) |
| --- | --- | --- | --- | --- | --- |
| 50 | 0.00 | 0 | 3.123 | 0.952 | 0.0 |
| 100 | 0.00 | 0 | 3.140 | 0.953 | 0.0 |
| 200 | 0.00 | 0 | 3.158 | 0.953 | 0.0 |
| 500 | 0.00 | 0 | 3.182 | 0.953 | 0.0 |
| 1000 | 0.00 | 0 | 3.200 | 0.953 | 0.0 |
| 2000 | 0.00 | 1 | 3.218 | 0.954 | 0.0 |
| 5000 | 0.00 | 2 | 3.241 | 0.954 | 0.0 |

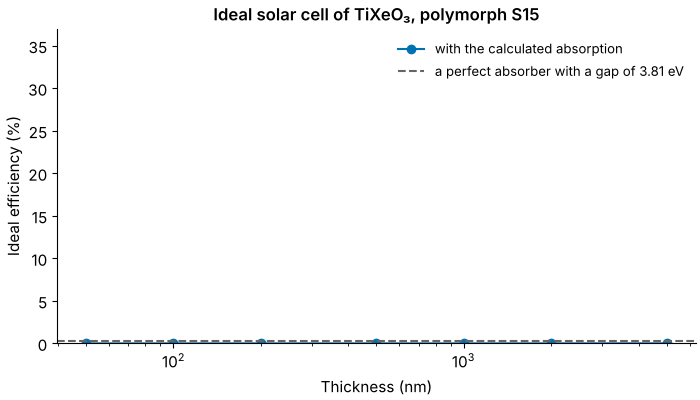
An ideal solar cell's efficiency against the film's thickness, with two passes of the light and a perfect absorber's dark current.

#### Error bars

Each value was found again from the coarser mesh's spectrum, and with the gap raised by its own error bar. Its error bar is the root of the sum of the two changes' squares. That covers the sampling of the Brillouin zone alone, and not along a₃, where both meshes have the same count. The last column has each value with r²SCAN+rVV10's own gap, and so shows how much it hangs on the functional. Neither covers excitons, local fields or the lattice's motion.

|  | Finer mesh | Coarser mesh | Gap raised by its error bar | ± | Shifted by 0.99 eV | With no shift |
| --- | --- | --- | --- | --- | --- | --- |
| Mean electronic permittivity after the shift | 2.784 | 2.790 | 2.782 | 0.006 | 2.891 | 3.123 |
| Least principal permittivity | 2.523 | 2.522 | 2.520 | 0.002 | 2.604 | 2.780 |
| Greatest principal permittivity | 3.166 | 3.169 | 3.162 | 0.005 | 3.306 | 3.613 |
| Mean index at 589 nm | 1.6961 | 1.6978 | 1.6950 | 0.0020 | 1.7348 | 1.8235 |
| Birefringence at 589 nm without local fields | 0.2086 | 0.2098 | 0.2081 | 0.0012 | 0.2273 | 0.2745 |
| Abbe number | 32.4 | 32.2 | 32.5 | 0.2 | 26.7 | – |
| Energy at which absorption first reaches 1 per µm (eV) | 4.965 | 4.942 | 4.981 | 0.027 | 4.419 | 3.452 |
| Absorption 0.5 eV above the least direct gap (1/µm) | 0.03 | 0.04 | 0.03 | 0.02 | 0.02 | 0.02 |
| Absorption 1 eV above the least direct gap (1/µm) | 0.37 | 0.30 | 0.37 | 0.07 | 0.32 | 0.25 |
| Ideal solar efficiency of a 500 nm film (%) | 0.00 | 0.00 | 0.00 | 0.00 | 0.03 | 1.38 |
| Ideal solar efficiency of a 2 µm film (%) | 0.00 | 0.00 | 0.00 | 0.00 | 0.11 | 2.74 |
| Solar limit of a perfect absorber with the same gap (%) | 0.24 | 0.24 | 0.20 | 0.03 | 2.53 | 17.08 |
| Reflectance at 589 nm (%) | 6.68 | 6.71 | 6.67 | 0.03 | 7.23 | 8.52 |

The error bar of HSE06's gaps is the 0.0164 eV between its two meshes, and covers the mesh alone.

#### Limits

The shift rests on HSE06. Another hybrid can give another gap, which the error bars don't cover.

Local fields differ between the axes, so they can change the birefringence by far more than its error bar here. A self-consistent response to a field includes them, and this spectrum doesn't.

Gaussians at a few k-points give the absorption just above the edge as separate bumps, and what they spill under the least direct gap is cut from ε₂ but kept in ε₁. So the onset and any thin film's efficiency are rough.

Transitions within an open shell (d–d or f–f), which are weak but can set a crystal's colour, aren't described by independent electrons. Nor are the multiplets and the pull of a hole left in such a shell, so an edge that starts on one is rough.



Further known sources of error: the limited number of empty bands; the electrons' incomplete convergence.

## Carrier masses of TiXeO3 (S15)

The bands are VASP's, in r²SCAN, with a Hubbard U where the polymorph has one.

The values are those of state S15, which stands for the polymorph.

### The bands

The cell, in Å, is the one relaxed in r²SCAN+rVV10, with 60 atoms. Tensors below are in its Cartesian frame, directions in square brackets are the nearest short multiples of its vectors, within 8°, and k-points are fractions of its reciprocal vectors.

```
    7.4184     0.0004     0.0005
   -0.0037     8.9649    -0.0005
   -0.8799    -3.0932    21.1425
```

The density was found in r²SCAN without spin–orbit coupling, in VASP, with plane waves to 500 eV on a 4×3×2 mesh. rVV10, which serves the forces, is left out. No Hubbard term is added. The moments were started parallel, as in the lowest of the calculated orders, and the cell ended with 12.0 μB. That state is kept at every temperature. That parts the two spins' edges by 532 meV for holes and 0 meV for electrons. Once heat disorders the moments both spins would count alike, which can double a band's effective density of states and add up to (k/e) ln 2 to the size of its Seebeck coefficient.

VASP printed these iterations, with the energy, its change and the residuals:

```
       N       E                     dE             d eps       ncg     rms          rms(c)
DAV:   1     0.699058285024E+04    0.69906E+04   -0.19774E+05 18735   0.142E+03
DAV:   2     0.640843606410E+03   -0.63497E+04   -0.59967E+04 26460   0.719E+02
DAV:   3    -0.905902488970E+03   -0.15467E+04   -0.15003E+04 31365   0.476E+02
DAV:   4    -0.108133547996E+04   -0.17543E+03   -0.16933E+03 31440   0.197E+02
DAV:   5    -0.109899994895E+04   -0.17664E+02   -0.17270E+02 32295   0.559E+01
DAV:   6    -0.110140775184E+04   -0.24078E+01   -0.23571E+01 31440   0.189E+01    0.618E+01
DAV:   7    -0.829465895850E+03    0.27194E+03   -0.84757E+01 29985   0.509E+01    0.366E+01
DAV:   8    -0.812226823805E+03    0.17239E+02   -0.27527E+02 31755   0.648E+01    0.372E+01
DAV:   9    -0.806597286319E+03    0.56295E+01   -0.85468E+01 31200   0.681E+01    0.145E+01
DAV:  10    -0.810278611627E+03   -0.36813E+01   -0.21164E+01 31965   0.151E+01    0.185E+01
DAV:  11    -0.802579592266E+03    0.76990E+01   -0.11313E+01 31695   0.197E+01    0.495E+00
DAV:  12    -0.802646334828E+03   -0.66743E-01   -0.42072E+00 32205   0.876E+00    0.356E+00
DAV:  13    -0.802617636001E+03    0.28699E-01   -0.37319E-01 30435   0.342E+00    0.186E+00
DAV:  14    -0.802582093584E+03    0.35542E-01   -0.12637E-01 32490   0.171E+00    0.677E-01
DAV:  15    -0.802561421510E+03    0.20672E-01   -0.50854E-02 32325   0.114E+00    0.278E-01
DAV:  16    -0.802560371388E+03    0.10501E-02   -0.13131E-02 30075   0.510E-01    0.329E-01
DAV:  17    -0.802552147189E+03    0.82242E-02   -0.70710E-03 29595   0.660E-01    0.188E-01
DAV:  18    -0.802547402402E+03    0.47448E-02   -0.81328E-03 29490   0.336E-01    0.118E-01
DAV:  19    -0.802545980912E+03    0.14215E-02   -0.39014E-03 25185   0.205E-01    0.629E-02
DAV:  20    -0.802545046191E+03    0.93472E-03   -0.11988E-03 24285   0.143E-01    0.458E-02
DAV:  21    -0.802544845340E+03    0.20085E-03   -0.98461E-04 19230   0.132E-01    0.262E-02
DAV:  22    -0.802544803425E+03    0.41914E-04   -0.29957E-04 15930   0.799E-02    0.405E-02
DAV:  23    -0.802544729405E+03    0.74021E-04   -0.88043E-05 11820   0.928E-02    0.186E-02
DAV:  24    -0.802544714158E+03    0.15247E-04   -0.29522E-04 13695   0.640E-02    0.263E-02
DAV:  25    -0.802544704971E+03    0.91864E-05   -0.63733E-05 11445   0.667E-02
   1 F= -.80254470E+03 E0= -.80254470E+03  d E =-.311625E-13  mag=    11.9998
```

Transport needs the bands' slopes within a few kT of each edge, which a uniform mesh smooths over where a valley is narrow. So the levels were found on a 6×6×2 mesh, and its spacing was then halved, up to three times, wherever a band bends sharply near an edge. That gave 106 distinct k-points, 40 of them on the uniform mesh. 56 valence and 60 conduction levels come within 1.2 eV of the edges, and BoltzTraP2 fitted each by a Fourier series that reaches 98 Å in real space. The density, the levels and the fit took 16351 s on 60 CPUs (AMD EPYC).

These are the levels in eV that VASP returned at those k-points, beginning with the nearest to either edge. V1 is the highest valence level and C1 the lowest conduction level.

| k | V3 | V2 | V1 | C1 | C2 | C3 |
| --- | --- | --- | --- | --- | --- | --- |
| (0, 0, 0) | −1.3498 | −1.3371 | −1.3133 | 0.9895 | 0.9895 | 1.1993 |
| (0, 0, 0.5) | −1.3498 | −1.3371 | −1.3133 | 0.9894 | 0.9894 | 1.1992 |
| (0, 0, 0.25) | −1.3498 | −1.3371 | −1.3134 | 0.9895 | 0.9895 | 1.1992 |
| (0, 0.083, 0) | −1.3498 | −1.3375 | −1.3138 | 0.9915 | 0.9915 | 1.1411 |
| (0, 0.083, 0.25) | −1.3497 | −1.3375 | −1.3138 | 0.9915 | 0.9915 | 1.1411 |
| (0, 0.083, 0.5) | −1.3498 | −1.3375 | −1.3139 | 0.9915 | 0.9915 | 1.1410 |
| (0, 0.083, −0.25) | −1.3498 | −1.3375 | −1.3139 | 0.9915 | 0.9915 | 1.1410 |
| (0.083, 0, 0) | −1.3515 | −1.3399 | −1.3144 | 1.0170 | 1.0170 | 1.1998 |
| (0.083, 0, 0.5) | −1.3514 | −1.3399 | −1.3144 | 1.0170 | 1.0170 | 1.1998 |
| (0.083, 0, 0.25) | −1.3515 | −1.3399 | −1.3145 | 1.0170 | 1.0170 | 1.1998 |
| (0.083, 0, −0.25) | −1.3515 | −1.3399 | −1.3145 | 1.0170 | 1.0170 | 1.1998 |
| (0.083, 0.083, 0) | −1.3512 | −1.3406 | −1.3148 | 1.0186 | 1.0186 | 1.1434 |
| (0.083, 0.083, 0.25) | −1.3512 | −1.3407 | −1.3148 | 1.0186 | 1.0186 | 1.1433 |
| (0.083, 0.083, 0.5) | −1.3512 | −1.3406 | −1.3148 | 1.0186 | 1.0186 | 1.1432 |
| (0.083, −0.083, 0) | −1.3514 | −1.3397 | −1.3148 | 1.0186 | 1.0187 | 1.1437 |
| (0.083, 0.083, −0.25) | −1.3512 | −1.3407 | −1.3149 | 1.0186 | 1.0186 | 1.1433 |
| (0.083, −0.083, 0.25) | −1.3513 | −1.3397 | −1.3149 | 1.0186 | 1.0187 | 1.1436 |
| (0.083, −0.083, 0.5) | −1.3513 | −1.3396 | −1.3149 | 1.0186 | 1.0186 | 1.1437 |
| (0.083, −0.083, −0.25) | −1.3514 | −1.3397 | −1.3149 | 1.0186 | 1.0187 | 1.1437 |
| (0, 0.167, 0) | −1.3495 | −1.3386 | −1.3151 | 0.9979 | 0.9980 | 1.0894 |
| (0, 0.167, 0.5) | −1.3495 | −1.3386 | −1.3152 | 0.9979 | 0.9979 | 1.0893 |
| (0, 0.167, 0.25) | −1.3495 | −1.3386 | −1.3152 | 0.9979 | 0.9979 | 1.0894 |
| (0, 0.167, −0.25) | −1.3495 | −1.3386 | −1.3152 | 0.9979 | 0.9980 | 1.0893 |
| (0.083, 0.167, 0) | −1.3507 | −1.3418 | −1.3160 | 1.0237 | 1.0237 | 1.0938 |
| (0.083, 0.167, 0.25) | −1.3508 | −1.3418 | −1.3160 | 1.0237 | 1.0237 | 1.0938 |
| (0.083, 0.167, 0.5) | −1.3508 | −1.3418 | −1.3160 | 1.0237 | 1.0237 | 1.0937 |
| (0.083, 0.167, −0.25) | −1.3507 | −1.3418 | −1.3160 | 1.0237 | 1.0237 | 1.0937 |
| (0.083, −0.167, 0) | −1.3510 | −1.3401 | −1.3162 | 1.0238 | 1.0238 | 1.0942 |
| (0.083, −0.167, −0.25) | −1.3510 | −1.3401 | −1.3162 | 1.0238 | 1.0238 | 1.0942 |
| (0.083, −0.167, 0.25) | −1.3511 | −1.3401 | −1.3163 | 1.0238 | 1.0238 | 1.0941 |
| (0.083, −0.167, 0.5) | −1.3510 | −1.3401 | −1.3163 | 1.0238 | 1.0238 | 1.0941 |
| (0, 0.25, 0) | −1.3491 | −1.3401 | −1.3170 | 1.0094 | 1.0094 | 1.0477 |
| (0, 0.25, 0.25) | −1.3490 | −1.3401 | −1.3170 | 1.0094 | 1.0094 | 1.0477 |
| (0, 0.25, 0.5) | −1.3491 | −1.3401 | −1.3170 | 1.0094 | 1.0094 | 1.0477 |
| (0, 0.25, −0.25) | −1.3490 | −1.3401 | −1.3170 | 1.0094 | 1.0094 | 1.0477 |
| (0.167, 0, 0) | −1.3548 | −1.3462 | −1.3174 | 1.0957 | 1.0957 | 1.2059 |
| (0.167, 0, 0.5) | −1.3548 | −1.3463 | −1.3174 | 1.0957 | 1.0957 | 1.2058 |
| (0.083, 0.25, 0.25) | −1.3501 | −1.3431 | −1.3176 | 1.0332 | 1.0332 | 1.0539 |
| (0.083, 0.25, 0) | −1.3501 | −1.3431 | −1.3177 | 1.0332 | 1.0332 | 1.0539 |
| (0.083, 0.25, 0.5) | −1.3502 | −1.3432 | −1.3177 | 1.0332 | 1.0332 | 1.0538 |
| (0.083, 0.25, −0.25) | −1.3501 | −1.3432 | −1.3177 | 1.0332 | 1.0332 | 1.0538 |
| (0.083, −0.25, 0) | −1.3505 | −1.3409 | −1.3181 | 1.0332 | 1.0333 | 1.0535 |
| (0.083, −0.25, 0.25) | −1.3505 | −1.3409 | −1.3181 | 1.0332 | 1.0333 | 1.0536 |
| (0.083, −0.25, 0.5) | −1.3505 | −1.3409 | −1.3181 | 1.0333 | 1.0333 | 1.0536 |
| (0.083, −0.25, −0.25) | −1.3504 | −1.3408 | −1.3181 | 1.0333 | 1.0333 | 1.0536 |
| (0, 0.333, 0) | −1.3486 | −1.3415 | −1.3188 | 1.0180 | 1.0181 | 1.0188 |
| (0, 0.333, 0.5) | −1.3486 | −1.3416 | −1.3188 | 1.0181 | 1.0181 | 1.0189 |
| (0, 0.333, 0.25) | −1.3486 | −1.3415 | −1.3188 | 1.0181 | 1.0181 | 1.0188 |
| (0, 0.333, −0.25) | −1.3486 | −1.3416 | −1.3188 | 1.0180 | 1.0181 | 1.0188 |
| (0, 0.5, 0) | −1.3482 | −1.3429 | −1.3207 | 0.9949 | 0.9949 | 0.9958 |
| (0.167, 0.167, 0) | −1.3547 | −1.3485 | −1.3189 | 1.0973 | 1.0973 | 1.1096 |
| (0, 0.5, 0.5) | −1.3481 | −1.3428 | −1.3206 | 0.9950 | 0.9950 | 0.9959 |
| (0, 0.5, 0.25) | −1.3481 | −1.3428 | −1.3206 | 0.9950 | 0.9951 | 0.9958 |
| (0.167, 0.167, 0.5) | −1.3549 | −1.3486 | −1.3190 | 1.0973 | 1.0973 | 1.1095 |
| (0.167, −0.167, 0) | −1.3537 | −1.3441 | −1.3190 | 1.0973 | 1.0973 | 1.1100 |
| (0.167, −0.167, 0.5) | −1.3536 | −1.3441 | −1.3190 | 1.0973 | 1.0974 | 1.1100 |
| (0.083, 0.333, 0.25) | −1.3496 | −1.3440 | −1.3193 | 1.0248 | 1.0249 | 1.0255 |
| (0.083, 0.333, 0.5) | −1.3495 | −1.3440 | −1.3193 | 1.0248 | 1.0249 | 1.0256 |
| (0.083, 0.333, 0) | −1.3496 | −1.3441 | −1.3195 | 1.0248 | 1.0249 | 1.0256 |
| (0.083, 0.333, −0.25) | −1.3495 | −1.3440 | −1.3195 | 1.0248 | 1.0248 | 1.0255 |
| (0.083, −0.333, 0) | −1.3498 | −1.3420 | −1.3199 | 1.0242 | 1.0242 | 1.0261 |
| (0.083, −0.333, 0.25) | −1.3498 | −1.3420 | −1.3200 | 1.0243 | 1.0244 | 1.0261 |
| (0.083, −0.333, 0.5) | −1.3498 | −1.3420 | −1.3200 | 1.0243 | 1.0243 | 1.0261 |
| (0.083, −0.333, −0.25) | −1.3498 | −1.3420 | −1.3200 | 1.0243 | 1.0243 | 1.0261 |
| (0, 0.417, 0.25) | −1.3483 | −1.3425 | −1.3201 | 1.0007 | 1.0007 | 1.0015 |
| (0, 0.417, 0.5) | −1.3483 | −1.3426 | −1.3201 | 1.0008 | 1.0008 | 1.0015 |
| (0, 0.417, −0.25) | −1.3483 | −1.3426 | −1.3201 | 1.0007 | 1.0007 | 1.0015 |
| (0, 0.417, 0) | −1.3483 | −1.3426 | −1.3202 | 1.0006 | 1.0006 | 1.0014 |
| (0.083, 0.417, 0.25) | −1.3492 | −1.3443 | −1.3208 | 1.0080 | 1.0080 | 1.0085 |
| (0.083, 0.417, 0.5) | −1.3492 | −1.3443 | −1.3208 | 1.0080 | 1.0080 | 1.0085 |
| (0.083, 0.417, −0.25) | −1.3492 | −1.3443 | −1.3208 | 1.0080 | 1.0080 | 1.0085 |
| (0.083, 0.417, 0) | −1.3492 | −1.3443 | −1.3209 | 1.0080 | 1.0080 | 1.0085 |
| (0.083, −0.417, 0.25) | −1.3492 | −1.3431 | −1.3211 | 1.0075 | 1.0075 | 1.0091 |
| (0.083, −0.417, 0) | −1.3493 | −1.3431 | −1.3212 | 1.0074 | 1.0074 | 1.0090 |
| (0.083, −0.417, 0.5) | −1.3492 | −1.3431 | −1.3212 | 1.0074 | 1.0074 | 1.0091 |
| (0.083, −0.417, −0.25) | −1.3493 | −1.3431 | −1.3212 | 1.0074 | 1.0074 | 1.0091 |
| (0.083, 0.5, 0.25) | −1.3490 | −1.3439 | −1.3214 | 1.0023 | 1.0023 | 1.0031 |
| (0.083, 0.5, 0) | −1.3490 | −1.3440 | −1.3215 | 1.0023 | 1.0023 | 1.0031 |
| (0.083, 0.5, 0.5) | −1.3491 | −1.3439 | −1.3215 | 1.0023 | 1.0023 | 1.0032 |
| (0.083, 0.5, −0.25) | −1.3491 | −1.3440 | −1.3215 | 1.0023 | 1.0023 | 1.0031 |
| (0.167, 0.333, 0) | −1.3535 | −1.3487 | −1.3220 | 1.0459 | 1.0459 | 1.0477 |
| (0.167, 0.333, 0.5) | −1.3535 | −1.3487 | −1.3220 | 1.0460 | 1.0460 | 1.0476 |
| (0.167, −0.333, 0) | −1.3521 | −1.3440 | −1.3225 | 1.0453 | 1.0453 | 1.0482 |
| (0.167, −0.333, 0.5) | −1.3521 | −1.3441 | −1.3226 | 1.0453 | 1.0454 | 1.0482 |
| (0.167, 0.5, 0) | −1.3517 | −1.3464 | −1.3239 | 1.0256 | 1.0256 | 1.0263 |
| (0.167, 0.5, 0.5) | −1.3517 | −1.3465 | −1.3239 | 1.0254 | 1.0255 | 1.0262 |
| (0.333, 0, 0) | −1.3619 | −1.3489 | −1.3275 | 1.2495 | 1.2495 | 1.2499 |
| (0.333, 0, 0.5) | −1.3619 | −1.3489 | −1.3276 | 1.2495 | 1.2495 | 1.2499 |
| (0.333, −0.167, 0) | −1.3580 | −1.3481 | −1.3282 | 1.1951 | 1.1951 | 1.1966 |
| (0.333, −0.167, 0.5) | −1.3580 | −1.3482 | −1.3283 | 1.1951 | 1.1951 | 1.1965 |
| (0.333, 0.167, 0) | −1.3631 | −1.3506 | −1.3295 | 1.1955 | 1.1956 | 1.1964 |
| (0.333, 0.167, 0.5) | −1.3631 | −1.3506 | −1.3295 | 1.1955 | 1.1956 | 1.1964 |
| (0.333, −0.333, 0) | −1.3568 | −1.3480 | −1.3313 | 1.1488 | 1.1489 | 1.1543 |
| (0.333, −0.333, 0.5) | −1.3568 | −1.3481 | −1.3314 | 1.1488 | 1.1488 | 1.1542 |
| (0.333, 0.333, 0) | −1.3603 | −1.3518 | −1.3323 | 1.1495 | 1.1495 | 1.1538 |
| (0.333, 0.333, 0.5) | −1.3603 | −1.3517 | −1.3324 | 1.1494 | 1.1495 | 1.1537 |
| (0.333, 0.5, 0) | −1.3586 | −1.3500 | −1.3335 | 1.1361 | 1.1361 | 1.1368 |
| (0.333, 0.5, 0.5) | −1.3586 | −1.3501 | −1.3335 | 1.1361 | 1.1361 | 1.1369 |
| (0.5, 0, 0.5) | −1.3638 | −1.3416 | −1.3377 | 1.3518 | 1.3518 | 1.3554 |
| (0.5, 0, 0) | −1.3639 | −1.3418 | −1.3378 | 1.3518 | 1.3519 | 1.3554 |
| (0.5, 0.167, 0) | −1.3615 | −1.3431 | −1.3389 | 1.3219 | 1.3220 | 1.3231 |
| (0.5, 0.167, 0.5) | −1.3615 | −1.3432 | −1.3389 | 1.3219 | 1.3220 | 1.3231 |
| (0.5, 0.333, 0) | −1.3576 | −1.3461 | −1.3414 | 1.3221 | 1.3221 | 1.3229 |
| (0.5, 0.333, 0.5) | −1.3577 | −1.3462 | −1.3415 | 1.3221 | 1.3221 | 1.3229 |
| (0.5, 0.5, 0) | −1.3559 | −1.3483 | −1.3430 | 1.3656 | 1.3656 | 1.3660 |
| (0.5, 0.5, 0.5) | −1.3559 | −1.3485 | −1.3431 | 1.3656 | 1.3656 | 1.3660 |

BoltzTraP2 returned −1.3133 eV for the valence band's top and 0.9894 eV for the conduction band's bottom. Their difference is a gap of 2.303 eV, against 2.264 eV in the run that relaxed the cell, which had rVV10 and other settings. The gap is left as it is, with no hybrid's correction.

A series can swing between its points, so 28 further k-points beside the edges were calculated and kept out of the fit:

| k | V1 calculated | V1 fitted | C1 calculated | C1 fitted |
| --- | --- | --- | --- | --- |
| (−0.012, −0.007, 0.014) | −1.3133 | −1.3133 | 0.9900 | 0.9900 |
| (−0.009, 0.019, −0.079) | −1.3134 | −1.3134 | 0.9899 | 0.9898 |
| (0.032, −0.047, −0.048) | −1.3136 | −1.3136 | 0.9942 | 0.9938 |
| (0.059, 0.038, −0.205) | −1.3140 | −1.3141 | 1.0037 | 1.0031 |
| (−0.012, −0.007, −0.485) | −1.3134 | −1.3133 | 0.9900 | 0.9899 |
| (−0.009, 0.019, 0.421) | −1.3134 | −1.3134 | 0.9898 | 0.9898 |
| (0.032, −0.047, 0.452) | −1.3137 | −1.3137 | 0.9941 | 0.9938 |
| (0.059, 0.038, 0.296) | −1.3140 | −1.3140 | 1.0036 | 1.0031 |
| (−0.012, 0.159, 0.014) | −1.3150 | −1.3150 | 0.9977 | 0.9976 |
| (−0.009, 0.185, −0.079) | −1.3156 | −1.3155 | 1.0004 | 1.0002 |
| (0.032, 0.12, −0.048) | −1.3145 | −1.3144 | 0.9977 | 0.9969 |
| (0.059, 0.205, −0.205) | −1.3163 | −1.3163 | 1.0149 | 1.0156 |
| (−0.012, 0.159, −0.485) | −1.3151 | −1.3151 | 0.9977 | 0.9976 |
| (−0.009, 0.185, 0.421) | −1.3156 | −1.3156 | 1.0003 | 1.0002 |
| (0.032, 0.12, 0.452) | −1.3145 | −1.3145 | 0.9976 | 0.9969 |
| (0.059, 0.205, 0.296) | −1.3163 | −1.3163 | 1.0150 | 1.0156 |
| (−0.012, 0.493, 0.014) | −1.3207 | −1.3207 | 0.9951 | 0.9950 |
| (−0.009, −0.481, −0.079) | −1.3207 | −1.3207 | 0.9953 | 0.9951 |
| (0.032, 0.453, −0.048) | −1.3206 | −1.3206 | 0.9979 | 0.9972 |
| (0.059, −0.462, −0.205) | −1.3211 | −1.3210 | 0.9996 | 0.9991 |
| (−0.012, 0.493, −0.485) | −1.3206 | −1.3206 | 0.9952 | 0.9951 |
| (−0.009, −0.481, 0.421) | −1.3206 | −1.3206 | 0.9955 | 0.9952 |
| (0.032, 0.453, 0.452) | −1.3205 | −1.3205 | 0.9980 | 0.9973 |
| (0.059, −0.462, 0.296) | −1.3210 | −1.3209 | 0.9997 | 0.9992 |
| (0.155, −0.007, 0.014) | −1.3169 | −1.3169 | 1.0817 | 1.0831 |
| (0.158, 0.019, −0.079) | −1.3171 | −1.3171 | 1.0854 | 1.0866 |
| (0.199, −0.047, −0.048) | −1.3190 | −1.3189 | 1.1369 | 1.1288 |
| (0.226, 0.038, −0.205) | −1.3207 | −1.3204 | 1.1761 | 1.1540 |

Over all the bands, weighted by how near each level is to its edge, the root mean square miss is 2.5 meV. The series doesn't overshoot the calculated edges.

### Valleys and band edges

A valley is a minimum of a band's distance from the gap. Minima with a barrier of under 15 meV between them count as one valley, which is placed at a point of symmetry if it holds one, and its depth is that of its lowest point. These lie within 0.3 eV of their edge. Copies are those that symmetry makes, less any that are joined in that way, and more copies or bands hold more carriers at the same energy. Each band here holds one electron to a cell, since the two spins are counted apart.

| Carriers | k | Depth (eV) | Copies | Bands |
| --- | --- | --- | --- | --- |
| holes | (0, 0, 0.5) | 0.000 | 1 | 1 |
| holes | (0, 0, 0) | 0.024 | 1 | 1 |
| holes | (0, 0.5, 0.5) | 0.035 | 1 | 2 |
| holes | (0, 0.5, 0.5) | 0.062 | 1 | 2 |
| holes | (0, 0.5, 0.5) | 0.089 | 1 | 1 |
| holes | (0, 0.5, 0) | 0.094 | 1 | 1 |
| holes | (0, 0, 0) | 0.114 | 1 | 1 |
| holes | (0, 0, 0) | 0.151 | 1 | 1 |
| holes | (0, 0.5, 0.5) | 0.170 | 1 | 1 |
| holes | (0.5, 0, 0) | 0.220 | 1 | 1 |
| electrons | (0, 0, 0.5) | 0.000 | 1 | 2 |
| electrons | (0, 0.5, 0) | 0.006 | 1 | 4 |
| electrons | (0, 0.333, −0.083) | 0.037 | 2 | 2 |
| electrons | (0, 0.5, 0) | 0.096 | 1 | 1 |
| electrons | (0, 0, 0) | 0.210 | 1 | 1 |
| electrons | (0, 0, 0.5) | 0.211 | 1 | 2 |

The highest valence band is 0.03 eV wide among the calculated points, and the lowest conduction band 0.38 eV.

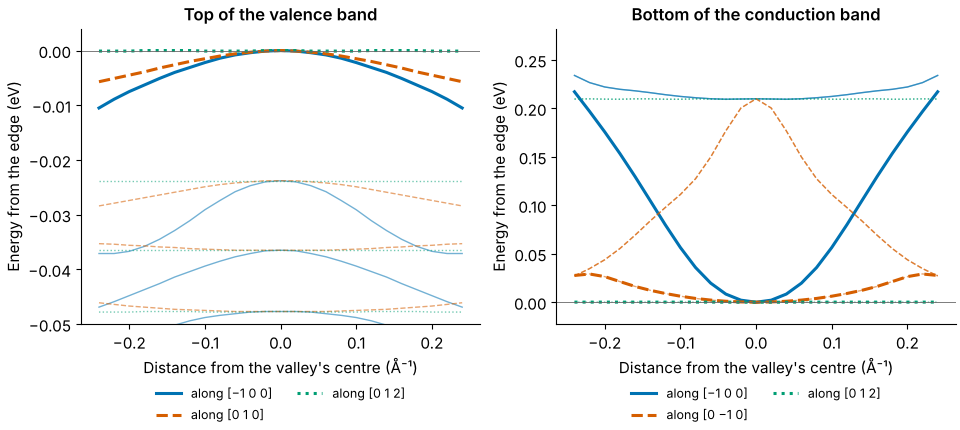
The interpolated bands of TiXeO3 (S15) near each edge, in r²SCAN, along the three principal axes of that side's conductivity. Thick lines are the band at the edge, and thin ones any of the next three that come into view. The two panels have their own scales.

The band at the holes' edge, in eV from that edge, through k = (0, 0, 0.5):

| Distance (Å⁻¹) | Along [−1 0 0] | Along [0 1 0] | Along [0 1 2] |
| --- | --- | --- | --- |
| −0.24 | −0.0105 | −0.0057 | −0.0001 |
| −0.22 | −0.0089 | −0.0051 | −0.0001 |
| −0.20 | −0.0075 | −0.0045 | −0.0001 |
| −0.18 | −0.0063 | −0.0039 | 0.0000 |
| −0.16 | −0.0051 | −0.0032 | 0.0000 |
| −0.14 | −0.0040 | −0.0026 | 0.0000 |
| −0.12 | −0.0031 | −0.0020 | 0.0000 |
| −0.10 | −0.0022 | −0.0015 | −0.0001 |
| −0.08 | −0.0014 | −0.0010 | −0.0001 |
| −0.06 | −0.0008 | −0.0006 | −0.0001 |
| −0.04 | −0.0004 | −0.0003 | −0.0001 |
| −0.02 | −0.0001 | −0.0001 | 0.0000 |
| 0.00 | 0.0000 | 0.0000 | 0.0000 |
| 0.02 | −0.0001 | −0.0001 | 0.0000 |
| 0.04 | −0.0004 | −0.0003 | −0.0001 |
| 0.06 | −0.0008 | −0.0006 | −0.0001 |
| 0.08 | −0.0014 | −0.0010 | −0.0001 |
| 0.10 | −0.0022 | −0.0015 | −0.0001 |
| 0.12 | −0.0031 | −0.0020 | 0.0000 |
| 0.14 | −0.0040 | −0.0026 | 0.0000 |
| 0.16 | −0.0051 | −0.0032 | 0.0000 |
| 0.18 | −0.0063 | −0.0039 | 0.0000 |
| 0.20 | −0.0075 | −0.0045 | −0.0001 |
| 0.22 | −0.0089 | −0.0051 | −0.0001 |
| 0.24 | −0.0105 | −0.0057 | −0.0001 |

Its rise is its mean move away from the gap at ±0.04 Å⁻¹, and a parabola has m/mₑ = 3.81 eV Å² × k² over that rise. These masses are the fitted series' at this one point, and the next section's average over all the warm carriers. A rise that is smaller than the fit's miss of 2.5 meV gives only a rough one.

| Along | Rise (meV) | Mass (mₑ) |
| --- | --- | --- |
| [−1 0 0] | 0.40 | 15 |
| [0 1 0] | 0.30 | 20 |
| [0 1 2] | 0.10 | flat |

The band at the electrons' edge, in eV from that edge, through k = (0, 0, 0.5):

| Distance (Å⁻¹) | Along [−1 0 0] | Along [0 −1 0] | Along [0 1 2] |
| --- | --- | --- | --- |
| −0.24 | 0.2171 | 0.0276 | 0.0001 |
| −0.22 | 0.1968 | 0.0291 | 0.0001 |
| −0.20 | 0.1757 | 0.0264 | 0.0001 |
| −0.18 | 0.1534 | 0.0213 | 0.0001 |
| −0.16 | 0.1297 | 0.0163 | 0.0001 |
| −0.14 | 0.1049 | 0.0123 | 0.0001 |
| −0.12 | 0.0799 | 0.0090 | 0.0001 |
| −0.10 | 0.0564 | 0.0062 | 0.0001 |
| −0.08 | 0.0358 | 0.0039 | 0.0001 |
| −0.06 | 0.0197 | 0.0022 | 0.0001 |
| −0.04 | 0.0084 | 0.0010 | 0.0000 |
| −0.02 | 0.0021 | 0.0003 | 0.0000 |
| 0.00 | 0.0000 | 0.0000 | 0.0000 |
| 0.02 | 0.0021 | 0.0003 | 0.0000 |
| 0.04 | 0.0084 | 0.0010 | 0.0000 |
| 0.06 | 0.0197 | 0.0022 | 0.0001 |
| 0.08 | 0.0358 | 0.0039 | 0.0001 |
| 0.10 | 0.0564 | 0.0062 | 0.0001 |
| 0.12 | 0.0799 | 0.0090 | 0.0001 |
| 0.14 | 0.1049 | 0.0123 | 0.0001 |
| 0.16 | 0.1297 | 0.0163 | 0.0001 |
| 0.18 | 0.1534 | 0.0213 | 0.0001 |
| 0.20 | 0.1757 | 0.0264 | 0.0001 |
| 0.22 | 0.1968 | 0.0291 | 0.0001 |
| 0.24 | 0.2171 | 0.0276 | 0.0001 |

Its rises and masses are found in the same way. A rise that is smaller than the fit's miss gives only a rough mass.

| Along | Rise (meV) | Mass (mₑ) |
| --- | --- | --- |
| [−1 0 0] | 8.40 | 0.73 |
| [0 −1 0] | 1.00 | 6.1 |
| [0 1 2] | 0.00 | flat |

### Effective masses

The mass that counts for conduction averages over every valley and band that the carriers occupy. With one time τ between collisions, σ = ne²τ/m, so the calculated σ/τ and n give the tensor 1/m without any knowledge of τ.

For holes at 300 K, BoltzTraP2 returned these densities and conductivities, with σ/τ in 10¹⁶ S/(m s):

| Fermi level into the band (eV) | Holes per cm³ | xx | xy | xz | yy | yz | zz |
| --- | --- | --- | --- | --- | --- | --- | --- |
| −0.290 | 1.35×10¹⁶ | 0.0004 | 0.0000 | 0.0000 | 0.0001 | 0.0000 | 0.0000 |
| −0.270 | 2.93×10¹⁶ | 0.0010 | 0.0000 | 0.0000 | 0.0002 | 0.0000 | 0.0000 |
| −0.250 | 6.35×10¹⁶ | 0.0021 | 0.0000 | 0.0000 | 0.0004 | 0.0000 | 0.0000 |
| −0.230 | 1.38×10¹⁷ | 0.0045 | 0.0000 | 0.0000 | 0.0008 | 0.0000 | 0.0000 |
| −0.210 | 2.99×10¹⁷ | 0.0099 | 0.0000 | 0.0000 | 0.0018 | 0.0000 | 0.0000 |
| −0.190 | 6.47×10¹⁷ | 0.0214 | 0.0001 | 0.0000 | 0.0039 | 0.0000 | 0.0000 |
| −0.170 | 1.40×10¹⁸ | 0.0463 | 0.0002 | 0.0000 | 0.0084 | 0.0000 | 0.0000 |
| −0.150 | 3.04×10¹⁸ | 0.1002 | 0.0004 | 0.0000 | 0.0181 | 0.0000 | 0.0000 |
| −0.130 | 6.57×10¹⁸ | 0.2165 | 0.0009 | 0.0000 | 0.0392 | 0.0000 | 0.0001 |
| −0.110 | 1.42×10¹⁹ | 0.4660 | 0.0019 | 0.0000 | 0.0845 | 0.0000 | 0.0001 |
| −0.090 | 3.06×10¹⁹ | 0.9955 | 0.0040 | 0.0001 | 0.1809 | 0.0000 | 0.0003 |
| −0.070 | 6.54×10¹⁹ | 2.0914 | 0.0082 | 0.0002 | 0.3820 | 0.0000 | 0.0006 |

Between those rows, the 1.0×10¹⁷ holes per cm³ of a net doping of 10¹⁷ have this σ/τ, in the same unit:

```
    0.003303     0.000013     0.000000
    0.000013     0.000598     0.000000
    0.000000     0.000000     0.000001
```

Dividing by ne²/mₑ = 0.2818, also in that unit, gives 1/m in 1/mₑ:

```
    0.01172     0.00005     0.00000
    0.00005     0.00212     0.00000
    0.00000     0.00000     0.00000
```

Its principal masses are over 30 along [1 0 0], over 30 along [0 1 0] and over 30 along [0 1 2]. The conductivity mass of grains side by side is their harmonic mean, 217 mₑ, which says only that the band is flat and its carriers are localised. The Fermi level lies 0.238 eV from the edge, inside the gap, where one parabolic band of free electrons would hold 2.49×10¹⁵ per cm³. The density-of-states mass is therefore (1.00×10¹⁷/2.49×10¹⁵)^(2/3) = 11.7 mₑ.

With four different tenths of the k-points left out of the fit, though never the two at the edges, the conductivity mass is 220.3, 218.7, 217.6 and 219.9. Its largest change, 3.6 mₑ, is taken as the error from the sampling.

For electrons at 300 K, BoltzTraP2 returned these densities and conductivities, with σ/τ in 10¹⁶ S/(m s):

| Fermi level into the band (eV) | Electrons per cm³ | xx | xy | xz | yy | yz | zz |
| --- | --- | --- | --- | --- | --- | --- | --- |
| −0.263 | 1.18×10¹⁶ | 0.0235 | 0.0000 | 0.0000 | 0.0106 | 0.0000 | 0.0000 |
| −0.243 | 2.56×10¹⁶ | 0.0509 | 0.0000 | 0.0000 | 0.0230 | 0.0000 | 0.0000 |
| −0.223 | 5.54×10¹⁶ | 0.1104 | 0.0000 | 0.0000 | 0.0499 | 0.0000 | 0.0000 |
| −0.203 | 1.20×10¹⁷ | 0.2393 | 0.0000 | 0.0000 | 0.1082 | 0.0000 | 0.0001 |
| −0.183 | 2.60×10¹⁷ | 0.5187 | 0.0000 | 0.0000 | 0.2345 | 0.0000 | 0.0002 |
| −0.163 | 5.64×10¹⁷ | 1.1237 | 0.0000 | 0.0001 | 0.5081 | 0.0000 | 0.0005 |
| −0.143 | 1.22×10¹⁸ | 2.4333 | 0.0000 | 0.0002 | 1.1004 | 0.0000 | 0.0010 |
| −0.123 | 2.64×10¹⁸ | 5.2627 | 0.0001 | 0.0004 | 2.3806 | 0.0001 | 0.0022 |
| −0.103 | 5.70×10¹⁸ | 11.3523 | 0.0001 | 0.0009 | 5.1387 | 0.0001 | 0.0048 |
| −0.083 | 1.22×10¹⁹ | 24.3536 | 0.0003 | 0.0020 | 11.0394 | 0.0003 | 0.0103 |
| −0.063 | 2.60×10¹⁹ | 51.6454 | 0.0008 | 0.0042 | 23.4801 | 0.0006 | 0.0218 |
| −0.043 | 5.42×10¹⁹ | 107.0250 | 0.0023 | 0.0088 | 48.9505 | 0.0013 | 0.0455 |

Between those rows, the 1.0×10¹⁷ electrons per cm³ of a net doping of 10¹⁷ have this σ/τ, in the same unit:

```
    0.1992     0.0000     0.0000
    0.0000     0.0901     0.0000
    0.0000     0.0000     0.0001
```

Dividing by ne²/mₑ = 0.2818, also in that unit, gives 1/m in 1/mₑ:

```
    0.707     0.000     0.000
    0.000     0.320     0.000
    0.000     0.000     0.000
```

Its principal masses are 1.4 along [1 0 0], 3.1 along [0 1 0] and over 30 along [0 1 2]. The conductivity mass of grains side by side is their harmonic mean, 2.92 mₑ. The Fermi level lies 0.207 eV from the edge, inside the gap, where one parabolic band of free electrons would hold 8.22×10¹⁵ per cm³. The density-of-states mass is therefore (1.00×10¹⁷/8.22×10¹⁵)^(2/3) = 5.29 mₑ.

With four different tenths of the k-points left out of the fit, though never the two at the edges, the conductivity mass is 2.915, 2.936, 2.889 and 2.957. Its largest change, 0.036 mₑ, is taken as the error from the sampling. BoltzTraP2's four fits and sums, for both carriers, took 20 s on 4 CPUs (AMD EPYC).

Hotter carriers reach further from the edge, where a band is no longer a parabola and other valleys begin:

| Carriers | T (K) | Lightest | Middle | Heaviest | Conductivity mass | Density-of-states mass |
| --- | --- | --- | --- | --- | --- | --- |
| holes | 300 | over 30 | over 30 | over 30 | over 30 | 11.7 |
| holes | 600 | over 30 | over 30 | over 30 | over 30 | 9.81 |
| holes | 900 | over 30 | over 30 | over 30 | over 30 | 8.29 |
| electrons | 300 | 1.41 | 3.13 | over 30 | 2.92 | 5.29 |
| electrons | 600 | 1.52 | 3.05 | over 30 | 3.04 | 4.42 |
| electrons | 900 | 1.68 | 3.25 | over 30 | 3.33 | 3.98 |

### The undoped crystal

A band holds carriers as N = 2(m kT/2πħ²)^(3/2) levels at its edge would, with m the density-of-states mass above. Heat then excites nᵢ = √(N_c N_v) exp(−E_g/2kT) of each kind. The gap is 2.303 eV, as these bands have it, with no hybrid's correction, which may make nᵢ too high, and is kept at its value for atoms at rest.

| T (K) | N_c (per cm³) | N_v (per cm³) | E_g/2kT | nᵢ (per cm³) | Fermi level above the valence top (eV) |
| --- | --- | --- | --- | --- | --- |
| 300 | 3.05×10²⁰ | 1.01×10²¹ | 44.54 | 25.2 | 1.167 |
| 600 | 6.60×10²⁰ | 2.18×10²¹ | 22.27 | 2.56×10¹¹ | 1.182 |
| 900 | 1.04×10²¹ | 3.11×10²¹ | 14.85 | 6.41×10¹⁴ | 1.194 |

### Limits

A mass's error bar is its largest change when a tenth of the k-points is left out of the fit. That covers the sampling alone, and not the functional or the model. Along [0 1 0] and [0 1 2] the electrons' mass is over 3, so their motion that way would be by hopping, and band transport's values along it aren't to be believed. Two of the electrons' bands meet within 0.1 eV of the edge. The series rounds such a crossing, which can move the mass by more than its error bar. Any open shell's filling is the one in which the run settled, and wasn't compared with others. No Boltzmann mobility is given. Moments that heat has disordered would scatter the carriers and change their bands, which this calculation leaves out. Whether the crystal can be doped is a question for its defects.

## Thermoelectric transport in TiXeO3 (S15)

The bands are VASP's, in r²SCAN, with a Hubbard U where the polymorph has one.

The values are those of state S15, which stands for the polymorph. The bands, and any rates of scattering, are those of the calculation of the carriers.

### From the bands alone

The Seebeck coefficient S is the mean entropy that a carrier takes with it, over its charge. It depends on how the time between collisions changes with energy, and not on its size, so with few carriers, all of one kind, the bands nearly settle it. Rigid bands are filled to each doping. Two simple models show how much it hangs on the scattering: one time for all carriers, and a rate in proportion to the density of states, as sound waves give. σ/τ is the conductivity for each second of that one time. A mean S is tr(σS)/tr σ, in which each direction counts by its conductivity, so off-diagonal terms can put it outside the three entries shown. The second model's rate can turn the sign of S, which is that model's doing and no prediction. Where heat excites about as many carriers as the doping gives, electrons and holes cancel in S, which then hangs on the gap and on the ratio of their times.

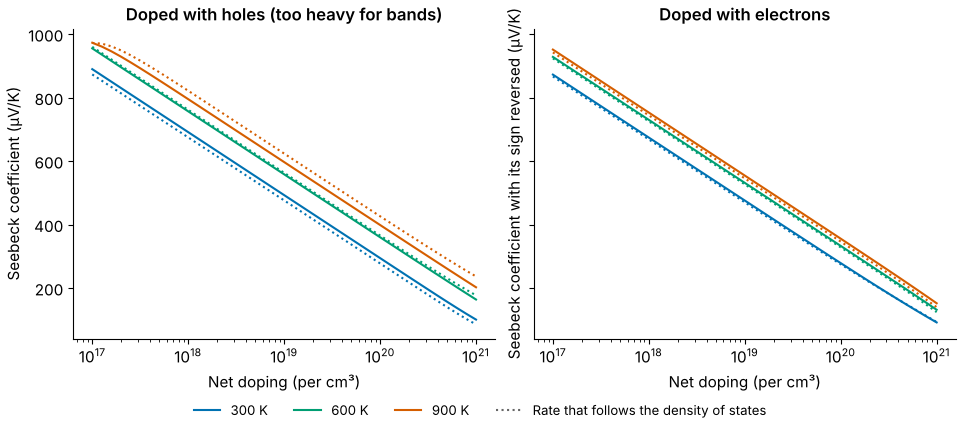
The Seebeck coefficient of TiXeO3 (S15) from its bands alone, for grains side by side. Solid lines give every carrier the same time between collisions, and dotted ones a rate of scattering in proportion to the density of states. Where the carriers are too heavy for bands, the values are only formal.

With holes, which are too heavy for band transport, so that these are formal values, BoltzTraP2's sums give the following, with S in μV/K:

| T (K) | Net doping per cm³ | Fermi level into the band (eV) | S xx | S yy | S zz | Mean S | Mean S in the second model | σ/τ (S/(m s)) |
| --- | --- | --- | --- | --- | --- | --- | --- | --- |
| 300 | 10¹⁷ | −0.238 | +880 | +940 | +904 | +890 | +873 | 1.30×10¹³ |
| 300 | 3×10¹⁷ | −0.210 | +786 | +845 | +809 | +795 | +778 | 3.90×10¹³ |
| 300 | 10¹⁸ | −0.179 | +682 | +741 | +705 | +691 | +674 | 1.30×10¹⁴ |
| 300 | 3×10¹⁸ | −0.150 | +587 | +647 | +611 | +596 | +580 | 3.90×10¹⁴ |
| 300 | 10¹⁹ | −0.119 | +484 | +543 | +507 | +493 | +476 | 1.29×10¹⁵ |
| 300 | 3×10¹⁹ | −0.091 | +389 | +449 | +413 | +398 | +381 | 3.85×10¹⁵ |
| 300 | 10²⁰ | −0.059 | +284 | +349 | +310 | +294 | +277 | 1.24×10¹⁶ |
| 300 | 3×10²⁰ | −0.028 | +188 | +262 | +219 | +200 | +183 | 3.39×10¹⁶ |
| 300 | 10²¹ | +0.011 | +81 | +182 | +124 | +100 | +85 | 8.27×10¹⁶ |
| 600 | 10¹⁷ | −0.516 | +940 | +1002 | +960 | +955 | +960 | 6.43×10¹² |
| 600 | 3×10¹⁷ | −0.460 | +845 | +908 | +866 | +860 | +865 | 1.93×10¹³ |
| 600 | 10¹⁸ | −0.397 | +742 | +804 | +762 | +757 | +761 | 6.43×10¹³ |
| 600 | 3×10¹⁸ | −0.341 | +647 | +709 | +667 | +662 | +667 | 1.93×10¹⁴ |
| 600 | 10¹⁹ | −0.278 | +543 | +605 | +564 | +558 | +563 | 6.42×10¹⁴ |
| 600 | 3×10¹⁹ | −0.221 | +448 | +511 | +469 | +464 | +469 | 1.92×10¹⁵ |
| 600 | 10²⁰ | −0.158 | +345 | +407 | +365 | +360 | +365 | 6.29×10¹⁵ |
| 600 | 3×10²⁰ | −0.099 | +250 | +312 | +270 | +266 | +273 | 1.81×10¹⁶ |
| 600 | 10²¹ | −0.029 | +147 | +207 | +165 | +164 | +177 | 5.25×10¹⁶ |
| 900 | 10¹⁷ | −0.802 | +964 | +996 | +1005 | +973 | +972 | 4.74×10¹² |
| 900 | 3×10¹⁷ | −0.717 | +886 | +923 | +931 | +897 | +920 | 1.41×10¹³ |
| 900 | 10¹⁸ | −0.624 | +784 | +822 | +830 | +795 | +821 | 4.71×10¹³ |
| 900 | 3×10¹⁸ | −0.539 | +690 | +728 | +735 | +700 | +727 | 1.41×10¹⁴ |
| 900 | 10¹⁹ | −0.445 | +586 | +624 | +631 | +597 | +624 | 4.70×10¹⁴ |
| 900 | 3×10¹⁹ | −0.360 | +491 | +529 | +537 | +502 | +529 | 1.41×10¹⁵ |
| 900 | 10²⁰ | −0.265 | +388 | +425 | +434 | +399 | +426 | 4.64×10¹⁵ |
| 900 | 3×10²⁰ | −0.178 | +294 | +330 | +341 | +304 | +333 | 1.36×10¹⁶ |
| 900 | 10²¹ | −0.074 | +193 | +223 | +245 | +202 | +236 | 4.15×10¹⁶ |

With four different tenths of the k-points left out of the fit, the mean S at 300 K and 10¹⁹ holes per cm³ is +492.4, +491.7, +492.2 and +492.6.

With electrons, BoltzTraP2's sums give the following, with S in μV/K:

| T (K) | Net doping per cm³ | Fermi level into the band (eV) | S xx | S yy | S zz | Mean S | Mean S in the second model | σ/τ (S/(m s)) |
| --- | --- | --- | --- | --- | --- | --- | --- | --- |
| 300 | 10¹⁷ | −0.207 | −867 | −884 | −877 | −872 | −866 | 9.65×10¹⁴ |
| 300 | 3×10¹⁷ | −0.179 | −772 | −789 | −782 | −778 | −772 | 2.89×10¹⁵ |
| 300 | 10¹⁸ | −0.148 | −669 | −686 | −678 | −674 | −668 | 9.64×10¹⁵ |
| 300 | 3×10¹⁸ | −0.119 | −574 | −591 | −583 | −579 | −573 | 2.89×10¹⁶ |
| 300 | 10¹⁹ | −0.088 | −470 | −487 | −479 | −476 | −470 | 9.64×10¹⁶ |
| 300 | 3×10¹⁹ | −0.059 | −376 | −393 | −384 | −381 | −376 | 2.89×10¹⁷ |
| 300 | 10²⁰ | −0.025 | −273 | −289 | −280 | −278 | −275 | 9.56×10¹⁷ |
| 300 | 3×10²⁰ | +0.011 | −182 | −196 | −184 | −187 | −186 | 2.84×10¹⁸ |
| 300 | 10²¹ | +0.075 | −91 | −93 | −86 | −92 | −93 | 9.48×10¹⁸ |
| 600 | 10¹⁷ | −0.455 | −926 | −933 | −925 | −928 | −923 | 9.27×10¹⁴ |
| 600 | 3×10¹⁷ | −0.398 | −831 | −838 | −831 | −833 | −829 | 2.78×10¹⁵ |
| 600 | 10¹⁸ | −0.336 | −727 | −735 | −727 | −730 | −725 | 9.27×10¹⁵ |
| 600 | 3×10¹⁸ | −0.279 | −633 | −640 | −632 | −635 | −630 | 2.78×10¹⁶ |
| 600 | 10¹⁹ | −0.216 | −529 | −536 | −528 | −531 | −527 | 9.27×10¹⁶ |
| 600 | 3×10¹⁹ | −0.159 | −434 | −441 | −434 | −437 | −432 | 2.78×10¹⁷ |
| 600 | 10²⁰ | −0.094 | −330 | −337 | −330 | −333 | −328 | 9.25×10¹⁷ |
| 600 | 3×10²⁰ | −0.029 | −236 | −241 | −234 | −237 | −233 | 2.76×10¹⁸ |
| 600 | 10²¹ | +0.062 | −130 | −133 | −130 | −131 | −124 | 8.99×10¹⁸ |
| 900 | 10¹⁷ | −0.717 | −947 | −959 | −964 | −951 | −942 | 8.47×10¹⁴ |
| 900 | 3×10¹⁷ | −0.632 | −853 | −864 | −869 | −857 | −848 | 2.54×10¹⁵ |
| 900 | 10¹⁸ | −0.538 | −749 | −760 | −766 | −753 | −744 | 8.47×10¹⁵ |
| 900 | 3×10¹⁸ | −0.453 | −654 | −666 | −671 | −658 | −649 | 2.54×10¹⁶ |
| 900 | 10¹⁹ | −0.360 | −550 | −562 | −567 | −554 | −545 | 8.47×10¹⁶ |
| 900 | 3×10¹⁹ | −0.274 | −456 | −467 | −473 | −460 | −451 | 2.54×10¹⁷ |
| 900 | 10²⁰ | −0.178 | −351 | −363 | −369 | −355 | −346 | 8.43×10¹⁷ |
| 900 | 3×10²⁰ | −0.085 | −256 | −267 | −275 | −260 | −250 | 2.50×10¹⁸ |
| 900 | 10²¹ | +0.034 | −147 | −161 | −175 | −152 | −140 | 7.91×10¹⁸ |

With four different tenths of the k-points left out of the fit, the mean S at 300 K and 10¹⁹ electrons per cm³ is −476.6, −475.9, −473.8 and −475.3.

### Limits

The error bar on a Seebeck coefficient from the bands alone is its largest change when a tenth of the k-points is left out of the fit. That covers the sampling alone, and not the functional or the model. Along [0 1 0] and [0 1 2] the electrons' mass is over 3, so their motion that way would be by hopping, and band transport's values along it aren't to be believed. Two of the electrons' bands meet within 0.1 eV of the edge. The series rounds such a crossing, which can move the mass by more than its error bar. No Hubbard term is added. The moments were started parallel, as in the lowest of the calculated orders, and the cell ended with 12.0 μB. That state is kept at every temperature. That parts the two spins' edges by 532 meV for holes and 0 meV for electrons. Once heat disorders the moments both spins would count alike, which can double a band's effective density of states and add up to (k/e) ln 2 to the size of its Seebeck coefficient. Any open shell's filling is the one in which the run settled, and wasn't compared with others. No power factor is given. Moments that heat has disordered would scatter the carriers and change their bands, which this calculation leaves out. The holes are so heavy that they may hop, and the Seebeck coefficient of a band then doesn't apply. The bands are taken as rigid, and as they are at 0 K. Whether the crystal can be doped so far, or survives these temperatures, isn't decided here.
